# Simulated properties of RbXeF3, polymorph S1

The nominal charges in RbXeF3 are Rb +1, Xe +2 and F -1. A structure search gave the polymorphs and their orderings their names. “The learned potential” is the interatomic potential of that search. Our DFT code, like VASP, is a plane-wave DFT code. These logs supplement a report on the compound, whose other calculations supply the inputs that aren't derived here.

S1, an ordered state, as relaxed in r²SCAN+rVV10 with no U, in fractional coordinates:
P-1; a 3.939, b 8.102, c 14.053, α 105.7, β 98.0, γ 90.0
Rb 2i 0.804 0.430 0.610
Rb 2i 0.204 0.084 0.407
Xe 2i 0.428 0.303 0.856
Xe 2i 0.065 0.194 0.130
F 2i 0.306 0.173 0.612
F 2i 0.702 0.327 0.403
F 2i 0.391 0.486 0.782
F 2i 0.101 0.010 0.202
F 2i 0.029 0.377 0.058
F 2i 0.531 0.868 0.062
Rb has 6 or 7 F at 2.75–3.04 Å; Xe has 2 F at 2.01–2.02 Å.
By those neighbours, the Rb polyhedra share corners, edges and faces with one another and form sheets; no two Xe share an anion. All the bonds between cations and anions together form sheets.

A calculation below may use another cell or other axes, or relax the structure again.

## Charges and bonding of RbXeF3 in polymorph S1

It is one ordered structure, in space group C2/m.

Bader's analysis divides space at the surfaces across which the electron density has no gradient, so that each nucleus has a basin. The basins were found in the density of all electrons, rebuilt from the projector-augmented waves, with the weights of Yu and Trinkle in critic2. The smooth valence density was then added up in them, since a grid can't resolve the cusps at the nuclei.

The cell has 20 atoms, and these vectors in Å, which fix the axes x, y and z and all fractional coordinates: a₁ = (3.9386, 0.0000, 0.0029); a₂ = (0.0001, 8.1016, 0.0546); a₃ = (1.9609, 3.7176, 13.4107). The density is that of r²SCAN+rVV10 in VASP at 600 eV, on a 6×3×2 mesh of k-points, and is tabulated on a grid of 60×120×216 points.

```
       N       E                     dE             d eps       ncg     rms          rms(c)
DAV:   1    -0.224332987175E+03   -0.22433E+03   -0.10490E+01  6240   0.394E+01    0.272E+01
DAV:   2    -0.237362071378E+03   -0.13029E+02   -0.24556E+02  6088   0.817E+01    0.258E+01
DAV:   3    -0.226464966151E+03    0.10897E+02   -0.21046E+01  5792   0.356E+01    0.136E+01
DAV:   4    -0.221747667740E+03    0.47173E+01   -0.14834E+01  5664   0.302E+01    0.506E+00
DAV:   5    -0.221813663976E+03   -0.65996E-01   -0.12117E+00  5856   0.779E+00    0.623E+00
DAV:   6    -0.221821091187E+03   -0.74272E-02   -0.94003E-02  6584   0.177E+00    0.703E+00
DAV:   7    -0.221534154838E+03    0.28694E+00   -0.12117E-01  6072   0.266E+00    0.495E+00
DAV:   8    -0.221106422042E+03    0.42773E+00   -0.70595E-01  6288   0.594E+00    0.314E+00
DAV:   9    -0.221096596094E+03    0.98259E-02   -0.85862E-02  5344   0.169E+00    0.335E+00
DAV:  10    -0.221095317147E+03    0.12789E-02   -0.66057E-03  6952   0.412E-01    0.405E+00
DAV:  11    -0.221043984425E+03    0.51333E-01   -0.30374E-02  6712   0.185E+00    0.338E+00
DAV:  12    -0.221023648674E+03    0.20336E-01   -0.21230E-02  5768   0.985E-01    0.370E+00
DAV:  13    -0.221018206927E+03    0.54417E-02   -0.43328E-03  5832   0.448E-01    0.419E+00
DAV:  14    -0.220995879929E+03    0.22327E-01   -0.31369E-02  6568   0.199E+00    0.398E+00
DAV:  15    -0.220996154518E+03   -0.27459E-03   -0.85758E-03  5376   0.501E-01    0.407E+00
DAV:  16    -0.220996853132E+03   -0.69861E-03   -0.92627E-04  6560   0.253E-01    0.393E+00
DAV:  17    -0.220996045351E+03    0.80778E-03   -0.25857E-04  5768   0.133E-01    0.378E+00
DAV:  18    -0.220994427129E+03    0.16182E-02   -0.91575E-04  6616   0.303E-01    0.326E+00
DAV:  19    -0.220994457654E+03   -0.30525E-04   -0.36119E-04  5576   0.117E-01    0.293E+00
DAV:  20    -0.220993787467E+03    0.67019E-03   -0.19386E-04  6296   0.140E-01    0.273E+00
DAV:  21    -0.220992729123E+03    0.10583E-02   -0.41267E-04  6000   0.219E-01    0.231E+00
DAV:  22    -0.220991820638E+03    0.90848E-03   -0.80347E-04  6304   0.282E-01    0.151E+00
DAV:  23    -0.220991432339E+03    0.38830E-03   -0.42078E-04  6232   0.188E-01    0.110E+00
DAV:  24    -0.220990877373E+03    0.55497E-03   -0.34995E-04  6648   0.201E-01    0.815E-01
DAV:  25    -0.220990280256E+03    0.59712E-03   -0.94123E-04  6360   0.328E-01    0.742E-01
DAV:  26    -0.220990065694E+03    0.21456E-03   -0.54416E-04  5936   0.202E-01    0.732E-01
DAV:  27    -0.220989991088E+03    0.74606E-04   -0.93480E-05  4392   0.810E-02    0.602E-01
DAV:  28    -0.220989921408E+03    0.69680E-04   -0.83714E-05  5104   0.661E-02    0.449E-01
DAV:  29    -0.220989889899E+03    0.31509E-04   -0.45431E-05  4096   0.520E-02    0.177E-01
DAV:  30    -0.220989867330E+03    0.22569E-04   -0.13695E-05  3176   0.504E-02    0.125E-01
DAV:  31    -0.220989866433E+03    0.89696E-06   -0.30157E-05  4152   0.303E-02
   1 F= -.22098987E+03 E0= -.22098987E+03  d E =-.151631E-22
```

This is critic2's table, with the atoms in order of atomic number. Volumes are in bohr³, each of 0.14818 Å³. The last column has the valence electrons in each basin, and the columns cp, ncp and mult, which label the sites, aren't used. Nor are Pop and Lap, the sums of the whole density and its Laplacian, which the cusps spoil.

```
* Integrated atomic properties
# Integrable properties 1 to 4
# Id   cp   ncp   Name  Z   mult     Volume            Pop             Lap          electrons
  1    1    1      F    9   --   1.26280587E+02  9.82963945E+00  2.65048773E-01  7.87027335E+00
  2    2    1      F    9   --   1.26280587E+02  9.82963945E+00  2.65048774E-01  7.87027335E+00
  3    3    2      F    9   --   1.35823742E+02  9.97122076E+00 -1.15357421E-01  7.87647634E+00
  4    4    2      F    9   --   1.35823742E+02  9.97122076E+00 -1.15357421E-01  7.87647634E+00
  5    5    3      F    9   --   1.02879629E+02  9.58855853E+00 -5.55672373E-01  7.62643598E+00
  6    6    3      F    9   --   1.02879629E+02  9.58855853E+00 -5.55672374E-01  7.62643598E+00
  7    7    4      F    9   --   1.07744050E+02  9.64608447E+00 -2.82336705E+00  7.62738073E+00
  8    8    4      F    9   --   1.07744050E+02  9.64608447E+00 -2.82336705E+00  7.62738073E+00
  9    9    5      F    9   --   9.99039254E+01  9.58323430E+00 -1.63627692E+00  7.61662846E+00
  10   10   5      F    9   --   9.99039254E+01  9.58323430E+00 -1.63627692E+00  7.61662846E+00
  11   11   6      F    9   --   9.79345221E+01  9.63745254E+00 -8.14672779E-01  7.62383802E+00
  12   12   6      F    9   --   9.79345221E+01  9.63745254E+00 -8.14672780E-01  7.62383802E+00
  13   13   7      Rb   37  --   1.77967639E+02  3.46368243E+01  4.75428809E+00  8.11451187E+00
  14   14   7      Rb   37  --   1.77967639E+02  3.46368243E+01  4.75428809E+00  8.11451187E+00
  15   15   8      Rb   37  --   1.77314328E+02  4.35043825E+01 -3.43055914E+00  8.11757509E+00
  16   16   8      Rb   37  --   1.77314328E+02  4.35043825E+01 -3.43055914E+00  8.11757509E+00
  17   17   9      Xe   54  --   2.07412335E+02  5.09325560E+01  2.38888659E-01  6.76550792E+00
  18   18   9      Xe   54  --   2.07412335E+02  5.09325560E+01  2.38888658E-01  6.76550792E+00
  19   19   10     Xe   54  --   2.07757989E+02  5.47800000E+01  4.11768015E+00  6.76137382E+00
  20   20   10     Xe   54  --   2.07757989E+02  5.47800000E+01  4.11768015E+00  6.76137382E+00
------------------------------------------------------------------------------------------------
  Sum                            2.88203749E+03  4.84219906E+02 -4.59365879E-12  1.52000003E+02
```

critic2 took 3.4 s, reading the grids included, with 16 threads (Intel(R) Xeon(R) Processor).

The basins hold 152.000 of the cell's 152 valence electrons, and fill 427.07 of its 427.07 Å³. An atom's charge is the valence count that the calculation gives it, less the electrons N in its basin. Its radius is that of a sphere of the basin's volume.

| Site | Atoms | Fractional position | Valence | N | Charge (e) | Volume (Å³) | Radius (Å) |
| --- | --- | --- | --- | --- | --- | --- | --- |
| Rb1 | 2 | 0.805 0.430 0.390 | 9 | 8.114 | +0.886 | 26.37 | 1.85 |
| Rb2 | 2 | 0.203 0.084 0.593 | 9 | 8.118 | +0.882 | 26.28 | 1.84 |
| Xe1 | 2 | 0.428 0.303 0.144 | 8 | 6.766 | +1.234 | 30.74 | 1.94 |
| Xe2 | 2 | 0.065 0.194 0.870 | 8 | 6.761 | +1.239 | 30.79 | 1.94 |
| F1 | 2 | 0.307 0.173 0.388 | 7 | 7.870 | -0.870 | 18.71 | 1.65 |
| F2 | 2 | 0.701 0.327 0.597 | 7 | 7.877 | -0.877 | 20.13 | 1.69 |
| F3 | 2 | 0.391 0.486 0.218 | 7 | 7.626 | -0.626 | 15.25 | 1.54 |
| F4 | 2 | 0.101 0.010 0.798 | 7 | 7.627 | -0.627 | 15.97 | 1.56 |
| F5 | 2 | 0.029 0.377 0.942 | 7 | 7.617 | -0.617 | 14.80 | 1.52 |
| F6 | 2 | 0.531 0.868 0.938 | 7 | 7.624 | -0.624 | 14.51 | 1.51 |

For an error bar the charges were found again in r²SCAN with lighter settings: 500 eV, a 3×2×1 mesh, a grid of 48×96×180 points and no rVV10.

```
* Integrated atomic properties
# Integrable properties 1 to 4
# Id   cp   ncp   Name  Z   mult     Volume            Pop             Lap          electrons
  1    1    1      F    9   --   1.26203267E+02  9.77743267E+00 -1.38459277E+00  7.87003507E+00
  2    2    1      F    9   --   1.26203267E+02  9.77743267E+00 -1.38459277E+00  7.87003507E+00
  3    3    2      F    9   --   1.35484531E+02  9.73733205E+00 -1.31197398E-01  7.87532949E+00
  4    4    2      F    9   --   1.35484531E+02  9.73733205E+00 -1.31197398E-01  7.87532949E+00
  5    5    3      F    9   --   1.03102036E+02  9.59536250E+00  1.49528600E+00  7.62730864E+00
  6    6    3      F    9   --   1.03102036E+02  9.59536250E+00  1.49528600E+00  7.62730864E+00
  7    7    4      F    9   --   1.07907559E+02  9.65517366E+00 -4.78550387E-01  7.62808383E+00
  8    8    4      F    9   --   1.07907559E+02  9.65517366E+00 -4.78550387E-01  7.62808383E+00
  9    9    5      F    9   --   1.00042440E+02  9.56960424E+00 -3.45942439E-02  7.61745619E+00
  10   10   5      F    9   --   1.00042440E+02  9.56960424E+00 -3.45942439E-02  7.61745619E+00
  11   11   6      F    9   --   9.80308358E+01  9.52617981E+00  1.28550145E+00  7.62465947E+00
  12   12   6      F    9   --   9.80308358E+01  9.52617981E+00  1.28550145E+00  7.62465947E+00
  13   13   7      Rb   37  --   1.78060029E+02  3.44974478E+01  3.96414018E-01  8.11497739E+00
  14   14   7      Rb   37  --   1.78060029E+02  3.44974478E+01  3.96414018E-01  8.11497739E+00
  15   15   8      Rb   37  --   1.77473382E+02  3.50354716E+01 -6.56731867E-02  8.11834561E+00
  16   16   8      Rb   37  --   1.77473382E+02  3.50354716E+01 -6.56731866E-02  8.11834561E+00
  17   17   9      Xe   54  --   2.07095859E+02  5.16583766E+01 -1.52389216E+00  6.76360392E+00
  18   18   9      Xe   54  --   2.07095859E+02  5.16583766E+01 -1.52389216E+00  6.76360392E+00
  19   19   10     Xe   54  --   2.07618807E+02  5.02081815E+01  4.41298681E-01  6.76019471E+00
  20   20   10     Xe   54  --   2.07618807E+02  5.02081815E+01  4.41298681E-01  6.76019471E+00
------------------------------------------------------------------------------------------------
  Sum                            2.88203749E+03  4.58521125E+02 -2.51337839E-12  1.51999989E+02
```

critic2 took 4.0 s, reading the grids included, with 16 threads (AMD EPYC).

Then they were found with those settings in the hybrid HSE06.

```
       N       E                     dE             d eps       ncg     rms          rms(c)
DAV:   1    -0.793226282532E+02   -0.79323E+02   -0.29296E+00   885   0.932E+00    0.101E+01
DAV:   2    -0.793621123209E+02   -0.39484E-01   -0.22848E-01  1095   0.226E+00    0.874E+00
DAV:   3    -0.793605934819E+02    0.15188E-02   -0.10936E-02  1185   0.517E-01    0.621E+00
DAV:   4    -0.793584332187E+02    0.21603E-02   -0.20146E-03   960   0.241E-01    0.460E+00
DAV:   5    -0.793574592838E+02    0.97393E-03   -0.78329E-04   630   0.152E-01    0.343E+00
DAV:   6    -0.793569532084E+02    0.50608E-03   -0.33343E-04   540   0.126E-01    0.256E+00
DAV:   7    -0.793566762706E+02    0.27694E-03   -0.26181E-04   540   0.128E-01    0.191E+00
DAV:   8    -0.793565276298E+02    0.14864E-03   -0.19299E-04   540   0.107E-01    0.143E+00
DAV:   9    -0.793564465771E+02    0.81053E-04   -0.13439E-04   495   0.851E-02    0.106E+00
DAV:  10    -0.793564011728E+02    0.45404E-04   -0.95847E-05   525   0.828E-02    0.786E-01
DAV:  11    -0.793563741680E+02    0.27005E-04   -0.76700E-05   495   0.667E-02    0.580E-01
DAV:  12    -0.793563573311E+02    0.16837E-04   -0.63818E-05   495   0.599E-02    0.424E-01
DAV:  13    -0.793563456870E+02    0.11644E-04   -0.50492E-05   540   0.546E-02    0.309E-01
DAV:  14    -0.793563373898E+02    0.82972E-05   -0.45032E-05   495   0.457E-02
   1 F= -.79356337E+02 E0= -.79356337E+02  d E =-.539686E-16
```

```
* Integrated atomic properties
# Integrable properties 1 to 4
# Id   cp   ncp   Name  Z   mult     Volume            Pop             Lap          electrons
  1    1    1      F    9   --   1.26273079E+02  9.78938563E+00 -1.18770465E+00  7.88139255E+00
  2    2    1      F    9   --   1.26273079E+02  9.78938559E+00 -1.18770458E+00  7.88139256E+00
  3    3    2      F    9   --   1.35500399E+02  9.74693138E+00 -1.50101568E-01  7.88450450E+00
  4    4    2      F    9   --   1.35500401E+02  9.74693138E+00 -1.50101583E-01  7.88450452E+00
  5    5    3      F    9   --   1.03723859E+02  9.61352958E+00  1.21207886E+00  7.64528300E+00
  6    6    3      F    9   --   1.03723859E+02  9.61352959E+00  1.21207872E+00  7.64528302E+00
  7    7    4      F    9   --   1.08728781E+02  9.67406876E+00 -4.96635432E-01  7.64677588E+00
  8    8    4      F    9   --   1.08728780E+02  9.67406874E+00 -4.96635462E-01  7.64677590E+00
  9    9    5      F    9   --   1.00717948E+02  9.58900759E+00 -5.46810689E-02  7.63682552E+00
  10   10   5      F    9   --   1.00717948E+02  9.58900759E+00 -5.46810638E-02  7.63682552E+00
  11   11   6      F    9   --   9.86606923E+01  9.54588483E+00  9.74098924E-01  7.64432404E+00
  12   12   6      F    9   --   9.86606925E+01  9.54588483E+00  9.74099012E-01  7.64432405E+00
  13   13   7      Rb   37  --   1.78204626E+02  3.44911412E+01  3.86296936E-01  8.10817846E+00
  14   14   7      Rb   37  --   1.78204626E+02  3.44911416E+01  3.86297008E-01  8.10817847E+00
  15   15   8      Rb   37  --   1.77461098E+02  3.50292283E+01 -4.73815513E-02  8.11154000E+00
  16   16   8      Rb   37  --   1.77461097E+02  3.50292285E+01 -4.73814922E-02  8.11153999E+00
  17   17   9      Xe   54  --   2.05569102E+02  5.16144230E+01 -1.14218899E+00  6.72095374E+00
  18   18   9      Xe   54  --   2.05569102E+02  5.16144230E+01 -1.14218885E+00  6.72095374E+00
  19   19   10     Xe   54  --   2.06179161E+02  5.01672035E+01  5.06218408E-01  6.72021657E+00
  20   20   10     Xe   54  --   2.06179161E+02  5.01672035E+01  5.06218426E-01  6.72021660E+00
------------------------------------------------------------------------------------------------
  Sum                            2.88203749E+03  4.58521608E+02  2.91555668E-12  1.51999989E+02
```

The error bar is the root of the sum of the squares of the two changes in each element's mean. It covers the settings and the choice between these two functionals, and not the choice of how to divide space.

| Element | First run (e) | Lighter settings (e) | HSE06 (e) | ± |
| --- | --- | --- | --- | --- |
| Rb | +0.884 | +0.883 | +0.890 | 0.007 |
| Xe | +1.237 | +1.238 | +1.279 | 0.041 |
| F | -0.707 | -0.707 | -0.723 | 0.016 |

Hirshfeld's rule divides space otherwise. It shares the density at each point among the atoms in proportion to their free, neutral densities, and usually gives smaller charges. Here it was applied to the smooth valence density of the first run.

```
* Integrated atomic properties
# Integrable properties 1 to 4
# Id   cp   ncp   Name  Z   mult     Volume            Pop             Lap          electrons
  1    1    1      F    9   --   7.89502769E+01  9.39854537E+00 -1.71273378E+00  7.43904900E+00
  2    2    1      F    9   --   7.89502769E+01  9.39854537E+00 -1.71273378E+00  7.43904900E+00
  3    3    2      F    9   --   8.12901065E+01  9.53287598E+00 -1.73027421E+00  7.43797878E+00
  4    4    2      F    9   --   8.12901065E+01  9.53287598E+00 -1.73027421E+00  7.43797878E+00
  5    5    3      F    9   --   7.50685890E+01  9.16120557E+00 -1.82334465E+00  7.19291004E+00
  6    6    3      F    9   --   7.50685890E+01  9.16120557E+00 -1.82334465E+00  7.19291004E+00
  7    7    4      F    9   --   7.56089228E+01  9.22489555E+00 -1.80720101E+00  7.19965624E+00
  8    8    4      F    9   --   7.56089228E+01  9.22489555E+00 -1.80720101E+00  7.19965624E+00
  9    9    5      F    9   --   7.83126799E+01  9.20825110E+00 -1.57040418E+00  7.23504396E+00
  10   10   5      F    9   --   7.83126799E+01  9.20825110E+00 -1.57040418E+00  7.23504396E+00
  11   11   6      F    9   --   7.67311147E+01  9.26667018E+00 -1.56863254E+00  7.24677380E+00
  12   12   6      F    9   --   7.67311147E+01  9.26667018E+00 -1.56863254E+00  7.24677380E+00
  13   13   7      Rb   37  --   2.49065865E+02  3.52315380E+01  2.39882469E+00  8.70505925E+00
  14   14   7      Rb   37  --   2.49065865E+02  3.52315380E+01  2.39882469E+00  8.70505925E+00
  15   15   8      Rb   37  --   2.52717709E+02  4.40858650E+01  2.34314221E+00  8.69603326E+00
  16   16   8      Rb   37  --   2.52717709E+02  4.40858650E+01  2.34314221E+00  8.69603326E+00
  17   17   9      Xe   54  --   2.35813416E+02  5.15735148E+01  2.73242443E+00  7.42289602E+00
  18   18   9      Xe   54  --   2.35813416E+02  5.15735148E+01  2.73242443E+00  7.42289602E+00
  19   19   10     Xe   54  --   2.37460065E+02  5.54265913E+01  2.73819905E+00  7.42460120E+00
  20   20   10     Xe   54  --   2.37460065E+02  5.54265913E+01  2.73819905E+00  7.42460120E+00
------------------------------------------------------------------------------------------------
  Sum                            2.88203749E+03  4.84219906E+02  5.30977484E-10  1.52000003E+02
```

critic2 took 10.5 s, reading the grids included, with 16 threads (Intel(R) Xeon(R) Processor).

| Element | Valence | Mean N | Hirshfeld charge (e) | Bader charge (e) |
| --- | --- | --- | --- | --- |
| Rb | 9 | 8.701 | +0.299 | +0.884 |
| Xe | 8 | 7.424 | +0.576 | +1.237 |
| F | 7 | 7.292 | -0.292 | -0.707 |

The nominal charges are oxidation states that were assumed with the composition, and not calculated, so they need not be this structure's. Against them the mean Bader charges are Rb +0.88 for +1 (88%), Xe +1.24 for +2 (62%) and F -0.71 for -1 (71%).

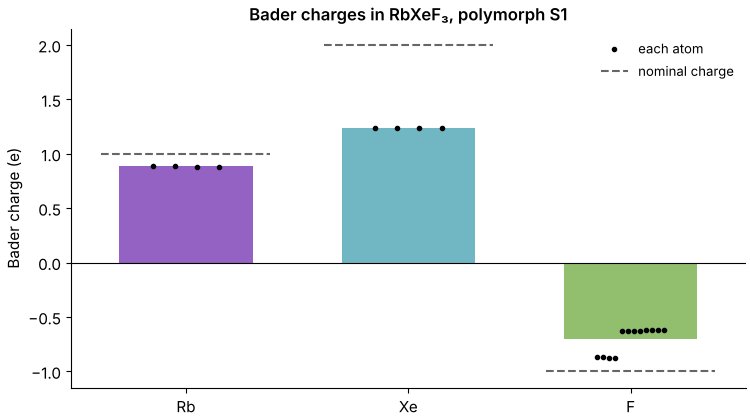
The Bader charge of each atom (dots) and each element's mean (bars), with the assumed nominal charges (dashed).

Neighbours are pairs with no third atom in the sphere that they span, and within 1.2 times either atom's nearest distance, with each distance scaled by the two covalent radii. A contact with under a fifth of the density of the densest one between the same elements is left out, as is one whose line dips twice. Along each pair's straight line the density of all electrons was interpolated, and its least value found. That lies close to the bond critical point of an unbent bond. It is low where closed shells touch, and higher where electrons are shared. Its place divides the distance into two radii.

| Pair | Distance (Å) | In the cell | Least density (e/Å³) | First radius (Å) | Second radius (Å) |
| --- | --- | --- | --- | --- | --- |
| Xe2–F5 | 2.009 | 2 | 0.834 | 1.04 | 0.96 |
| Xe2–F4 | 2.013 | 2 | 0.823 | 1.05 | 0.97 |
| Xe1–F3 | 2.021 | 2 | 0.809 | 1.05 | 0.97 |
| Xe1–F6 | 2.025 | 2 | 0.804 | 1.05 | 0.97 |
| Rb2–F1 | 2.745 | 2 | 0.132 | 1.45 | 1.29 |
| Rb2–F4 | 2.752 | 2 | 0.116 | 1.49 | 1.27 |
| Rb1–F2 | 2.768 | 2 | 0.124 | 1.47 | 1.30 |
| Rb2–F2 | 2.800 | 4 | 0.116 | 1.48 | 1.32 |
| Rb1–F2 | 2.822 | 4 | 0.110 | 1.50 | 1.33 |
| Rb2–F1 | 2.824 | 2 | 0.111 | 1.50 | 1.33 |
| Rb2–F1 | 2.825 | 2 | 0.110 | 1.50 | 1.33 |
| Rb1–F1 | 2.872 | 2 | 0.099 | 1.52 | 1.35 |
| Rb1–F1 | 2.873 | 2 | 0.099 | 1.52 | 1.35 |
| Rb1–F3 | 3.039 | 4 | 0.060 | 1.64 | 1.40 |
| Rb1–Xe2 | 4.046 | 2 | 0.023 | 1.90 | 2.14 |
| Rb2–Rb2 | 3.777 | 1 | 0.025 | 1.89 | 1.89 |
| Rb2–Rb2 | 3.780 | 1 | 0.025 | 1.89 | 1.89 |
| Rb1–Rb2 | 3.916 | 2 | 0.021 | 1.96 | 1.96 |
| Rb1–Rb2 | 3.919 | 2 | 0.021 | 1.96 | 1.96 |
| Rb1–Rb1 | 3.939 | 2 | 0.019 | 1.97 | 1.97 |
| Rb2–Rb2 | 3.939 | 2 | 0.021 | 1.97 | 1.97 |

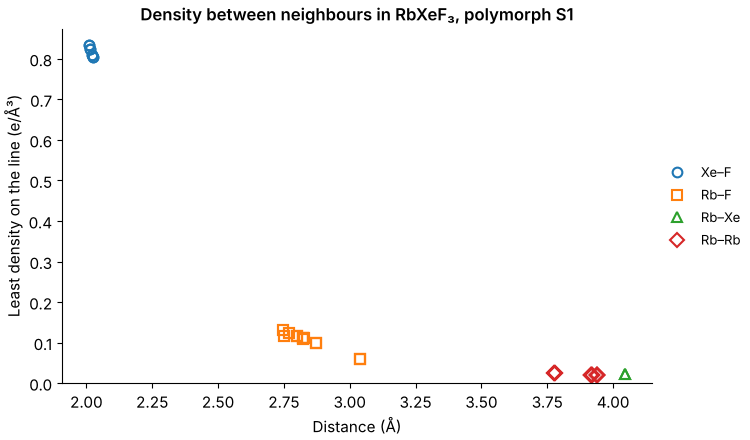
The least electron density on the straight line between each pair of neighbours, against their distance.

This is the density in e/Å³ along the densest contact of each pair of elements, against the share of the way from the first atom to the second.

| Share | Xe–F, 2.01 Å | Rb–F, 2.75 Å | Rb–Xe, 4.05 Å | Rb–Rb, 3.78 Å |
| --- | --- | --- | --- | --- |
| 0.15 | 44.4 | 11.4 | 2.81 | 3.32 |
| 0.20 | 26.2 | 3.6 | 1.38 | 1.67 |
| 0.25 | 11.4 | 2.11 | 0.599 | 0.79 |
| 0.30 | 4.67 | 1.27 | 0.239 | 0.339 |
| 0.35 | 2.2 | 0.721 | 0.0944 | 0.142 |
| 0.40 | 1.31 | 0.394 | 0.0403 | 0.0622 |
| 0.45 | 0.965 | 0.222 | 0.0241 | 0.0326 |
| 0.50 | 0.843 | 0.145 | 0.0266 | 0.0254 |
| 0.55 | 0.858 | 0.134 | 0.0468 | 0.0326 |
| 0.60 | 1.02 | 0.184 | 0.096 | 0.0622 |
| 0.65 | 1.4 | 0.315 | 0.203 | 0.142 |
| 0.70 | 2.1 | 0.606 | 0.416 | 0.339 |
| 0.75 | 3.34 | 1.26 | 0.806 | 0.79 |
| 0.80 | 5.39 | 2.67 | 1.53 | 1.67 |
| 0.85 | 8.32 | 5.6 | 4.61 | 3.32 |

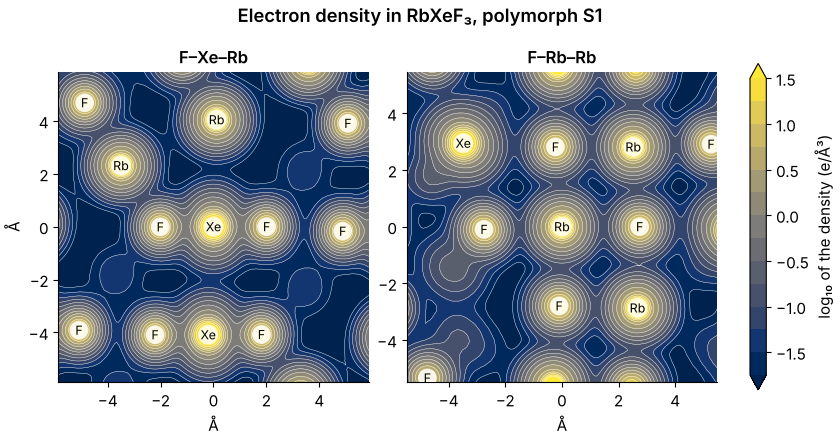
The density of all electrons in planes through F–Xe–Rb and F–Rb–Rb, with contours a quarter of a decade apart. Atoms within 0.35 Å of a plane are labelled.

The electron localisation function, ELF, is near 1 where electrons pair, 0.5 in a uniform gas, and near 0 between closed shells. It was found from the smooth valence orbitals on a grid of 24×50×84 points, so it is only qualitative near a nucleus, and means nothing inside the cores. These are its values along the same lines.

| Share | Xe–F | Rb–F | Rb–Xe | Rb–Rb |
| --- | --- | --- | --- | --- |
| 0.25 | 0.31 | 0.89 | 0.85 | 0.87 |
| 0.30 | 0.42 | 0.88 | 0.72 | 0.75 |
| 0.35 | 0.51 | 0.83 | 0.40 | 0.46 |
| 0.40 | 0.55 | 0.63 | 0.06 | 0.11 |
| 0.45 | 0.55 | 0.25 | 0.01 | 0.02 |
| 0.50 | 0.52 | 0.07 | 0.02 | 0.01 |
| 0.55 | 0.51 | 0.04 | 0.24 | 0.02 |
| 0.60 | 0.58 | 0.17 | 0.72 | 0.11 |
| 0.65 | 0.69 | 0.44 | 0.90 | 0.46 |
| 0.70 | 0.75 | 0.70 | 0.94 | 0.75 |
| 0.75 | 0.75 | 0.80 | 0.96 | 0.87 |

| Pair | Mean ELF where the density is least |
| --- | --- |
| Xe–F | 0.50 |
| Rb–F | 0.03 |
| Rb–Xe | 0.01 |
| Rb–Rb | 0.01 |

Its maxima above 0.6 that lie over 0.45 Å from every nucleus mark bonding pairs, lone pairs, or the closed outer shell of an anion or a cation. One this close to a heavy atom can lie inside its core. In a void with almost no density the function is unreliable. Those over 0.5 Å beyond the nearest atom's covalent radius aren't listed. This is the highest beside each site.

| Nearest site | ELF | Fractional position | Distance (Å) | Next nearest | Its distance (Å) |
| --- | --- | --- | --- | --- | --- |
| Xe1 | 0.96 | 0.542 0.600 0.917 | 0.98 | F3 | 2.17 |
| Xe2 | 0.96 | 0.083 0.280 0.810 | 0.94 | F5 | 2.20 |
| Rb1 | 0.90 | 0.625 0.400 0.417 | 0.76 | F1 | 2.38 |
| Rb2 | 0.90 | 0.792 0.820 0.429 | 0.75 | F2 | 2.36 |
| F3 | 0.87 | 0.542 0.540 0.750 | 0.54 | Xe1 | 2.22 |
| F5 | 0.86 | 0.083 0.340 0.976 | 0.56 | Xe2 | 2.15 |
| F6 | 0.86 | 0.625 0.920 0.917 | 0.55 | Xe1 | 2.22 |
| F4 | 0.86 | 0.000 0.020 0.774 | 0.55 | Xe2 | 2.24 |
| F1 | 0.84 | 0.667 0.880 0.631 | 0.56 | Rb2 | 2.48 |
| F2 | 0.84 | 0.625 0.380 0.607 | 0.56 | Rb1 | 2.29 |

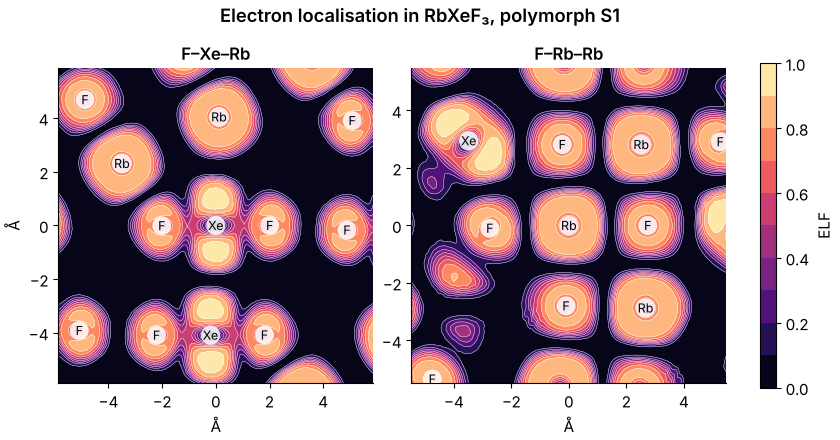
The electron localisation function of the valence electrons in planes through F–Xe–Rb and F–Rb–Rb. Atoms within 0.35 Å of a plane are labelled, and values inside their cores mean nothing. Any specks or ragged edges where the density is low are numerical noise.

VASP averages an electron's electrostatic energy in the smooth density over a small sphere round each nucleus. Between atoms of one element, a lower energy tends to bind the core electrons more tightly. It isn't a core level, which also feels exchange and correlation, and the true shape of the atom's own shells inside its sphere. So calculated core levels can split by more or less. These are VASP's values in eV, with the atoms in order of atomic number.

```
 average (electrostatic) potential at core
       1-118.4751       2-118.4751       3-118.4009       4-118.4009       5-122.5467
       6-122.5467       7-122.6449       8-122.6449       9-122.6380      10-122.6380
      11-122.5022      12-122.5022      13 -58.3244      14 -58.3244      15 -58.2290
      16 -58.2290      17 -63.5079      18 -63.5079      19 -63.6877      20 -63.6877
```

| Site | Energy at the core (eV) | Below the element's mean (eV) | Madelung potential of the Bader charges (V) | Of the nominal charges (V) |
| --- | --- | --- | --- | --- |
| Rb1 | -58.324 | +0.05 | -8.40 | -10.16 |
| Rb2 | -58.229 | -0.05 | -8.37 | -10.13 |
| Xe1 | -63.508 | -0.09 | -10.69 | -16.98 |
| Xe2 | -63.688 | +0.09 | -10.43 | -16.63 |
| F1 | -118.475 | -2.73 | +7.05 | +7.63 |
| F2 | -118.401 | -2.80 | +6.89 | +7.27 |
| F3 | -122.547 | +1.35 | +6.54 | +10.50 |
| F4 | -122.645 | +1.44 | +6.65 | +10.69 |
| F5 | -122.638 | +1.44 | +6.42 | +10.63 |
| F6 | -122.502 | +1.30 | +6.39 | +10.57 |

The Madelung potentials are Ewald sums over point charges at the other nuclei. A higher one binds electrons more tightly, but it leaves out the atom's own charge and the shapes of its neighbours, so it need not follow small shifts. Their energy, E = ½ Σ qV, is -3.47 eV per atom with the Bader charges and -7.24 with the nominal ones.

## Thermal expansion and heat capacity of polymorph S1

The phonons here are calculated in the learned interatomic potential that was used for the structure search.

A harmonic crystal doesn't expand. A real one does because its frequencies change with strain, so that straining it can lower the phonons' free energy at the cost of some elastic energy. Two routes are taken. The first expands to first order about the static structure, which gives every direction. The second finds the least of the free energy over several volumes, which also gives the bulk modulus against temperature, but it keeps the static shape of the cell at each volume. Neither includes the change of frequency that the phonons' own amplitudes bring.

### Polymorph S1

The structure (C2/m, 20 atoms) was taken from DFT and relaxed again in the learned potential, since phonons need a structure at rest in the forces that are used. Its volume went from 21.354 to 21.462 Å³ per atom, a change of 0.5%, and the furthest that an atom moved within the cell was 0.042 Å. The conventional cell is then a = 28.059, b = 3.932 and c = 8.051 Å, with α = 90.0°, β = 104.9° and γ = 90.0°.

The force constants come from moving each of the 20 atoms of the primitive cell by ±0.02 Å along three axes, in a supercell of 1640 atoms. On a mesh of 18×8×6 wave vectors, which avoids Γ, the frequencies reach 17.28 THz and average 5.34 THz. The lowest is 0.12 THz, so none is imaginary.

The mesh's modes are spread as follows, per atom of the crystal. Each mode is divided among the elements by their shares of its kinetic energy.

| Frequency (THz) | All | F | Rb | Xe |
| --- | --- | --- | --- | --- |
| 0.00 to 0.58 | 0.0153 | 0.0033 | 0.0037 | 0.0083 |
| 0.58 to 1.15 | 0.1356 | 0.0308 | 0.0245 | 0.0804 |
| 1.15 to 1.73 | 0.3034 | 0.0645 | 0.0789 | 0.1600 |
| 1.73 to 2.30 | 0.3692 | 0.0678 | 0.1830 | 0.1184 |
| 2.30 to 2.88 | 0.2868 | 0.0869 | 0.1053 | 0.0946 |
| 2.88 to 3.46 | 0.2560 | 0.1063 | 0.1345 | 0.0151 |
| 3.46 to 4.03 | 0.1216 | 0.1080 | 0.0058 | 0.0078 |
| 4.03 to 4.61 | 0.2311 | 0.2018 | 0.0217 | 0.0077 |
| 4.61 to 5.18 | 0.2719 | 0.2400 | 0.0298 | 0.0020 |
| 5.18 to 5.76 | 0.0381 | 0.0361 | 0.0018 | 0.0002 |
| 5.76 to 6.34 | 0.0811 | 0.0748 | 0.0042 | 0.0021 |
| 6.34 to 6.91 | 0.1844 | 0.1590 | 0.0031 | 0.0222 |
| 6.91 to 7.49 | 0.1840 | 0.1592 | 0.0021 | 0.0227 |
| 7.49 to 8.07 | 0.1214 | 0.1071 | 0.0014 | 0.0129 |
| 14.40 to 14.98 | 0.0419 | 0.0347 | 0.0000 | 0.0072 |
| 14.98 to 15.55 | 0.1852 | 0.1680 | 0.0000 | 0.0171 |
| 15.55 to 16.13 | 0.1388 | 0.1245 | 0.0000 | 0.0143 |
| 16.13 to 16.71 | 0.0267 | 0.0214 | 0.0000 | 0.0053 |
| 16.71 to 17.28 | 0.0074 | 0.0058 | 0.0000 | 0.0016 |

#### Heat capacity and entropy

With x = hν/kT, a mode adds k·x²eˣ/(eˣ − 1)² to the heat capacity, k[x/(eˣ − 1) − ln(1 − e⁻ˣ)] to the entropy, and hν/2 + kT ln(1 − e⁻ˣ) to the free energy. These are averaged over the mesh, and given per atom. The mean square frequency is 48.10 THz², which corresponds to a Debye temperature of (h/k)·√(5⟨ν²⟩/3) = 430 K.

| T (K) | Free energy (meV) | Energy (meV) | Entropy (k) | Cv (k) | Cv (J/(g K)) |
| --- | --- | --- | --- | --- | --- |
| 0 | 33.15 | 33.15 | 0.0000 | 0.0000 | 0.0000 |
| 30 | 32.89 | 33.74 | 0.3315 | 0.6472 | 0.0983 |
| 40 | 32.50 | 34.43 | 0.5578 | 0.9336 | 0.1418 |
| 50 | 31.92 | 35.34 | 0.7935 | 1.1812 | 0.1794 |
| 75 | 29.59 | 38.43 | 1.3675 | 1.6492 | 0.2504 |
| 100 | 26.07 | 42.33 | 1.8871 | 1.9567 | 0.2971 |
| 125 | 21.50 | 46.79 | 2.3477 | 2.1679 | 0.3292 |
| 150 | 15.99 | 51.63 | 2.7573 | 2.3222 | 0.3526 |
| 200 | 2.55 | 62.13 | 3.4564 | 2.5312 | 0.3844 |
| 250 | −13.62 | 73.33 | 4.0364 | 2.6618 | 0.4042 |
| 300 | −32.10 | 85.00 | 4.5297 | 2.7471 | 0.4172 |
| 350 | −52.56 | 96.97 | 4.9578 | 2.8051 | 0.4260 |
| 400 | −74.76 | 109.15 | 5.3352 | 2.8458 | 0.4322 |
| 450 | −98.48 | 121.47 | 5.6722 | 2.8754 | 0.4366 |
| 500 | −123.59 | 133.91 | 5.9763 | 2.8973 | 0.4400 |
| 600 | −177.44 | 159.02 | 6.5074 | 2.9271 | 0.4445 |
| 700 | −235.52 | 184.33 | 6.9602 | 2.9457 | 0.4473 |
| 800 | −297.23 | 209.77 | 7.3543 | 2.9580 | 0.4492 |
| 900 | −362.14 | 235.30 | 7.7033 | 2.9666 | 0.4505 |
| 1000 | −429.89 | 260.89 | 8.0162 | 2.9728 | 0.4515 |

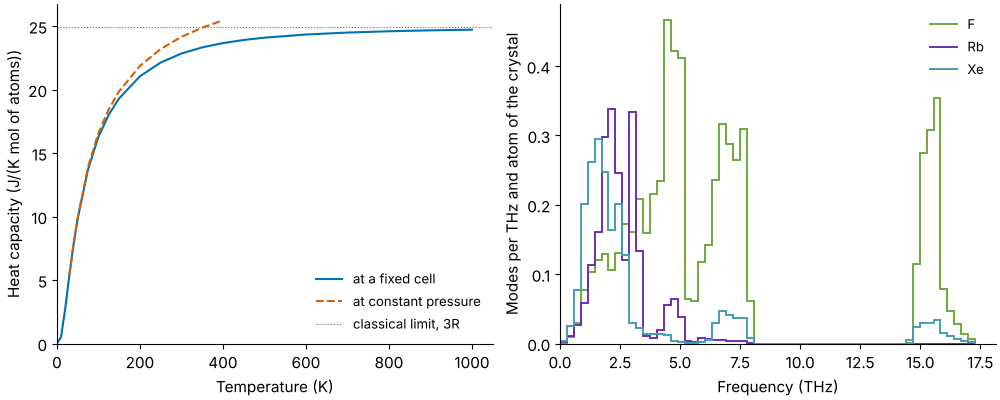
The lattice's heat capacity in S1 (left), and the density of the phonons from which it comes, divided among the elements by their shares of each mode's kinetic energy (right). The curve at constant pressure ends before the strain from warming passes 1.7% in the mean or 3% in one direction.

#### Stiffness

The cell was strained by ±0.6% in each of the six Voigt directions, with shears as engineering strains, and its atoms were relaxed each time. x, y and z are the Cartesian axes in which the conventional cell's unit vectors are a = (−0.001, 0.257, 0.966), b = (−1.000, 0.000, −0.001), c = (0.000, −1.000, 0.000). Stresses are in GPa, and positive in tension.

| Strain | xx | yy | zz | yz | xz | xy | Energy (meV/atom) | Largest shift (Å) |
| --- | --- | --- | --- | --- | --- | --- | --- | --- |
| +xx | 0.221 | 0.107 | 0.049 | −0.003 | 0.000 | 0.000 | 0.089 | 0.006 |
| −xx | −0.231 | −0.113 | −0.051 | 0.004 | 0.000 | 0.000 | 0.092 | 0.007 |
| +yy | 0.106 | 0.291 | 0.069 | 0.016 | 0.000 | 0.000 | 0.118 | 0.015 |
| −yy | −0.114 | −0.305 | −0.072 | −0.015 | 0.000 | 0.000 | 0.122 | 0.015 |
| +zz | 0.047 | 0.068 | 0.153 | 0.018 | 0.000 | 0.000 | 0.062 | 0.011 |
| −zz | −0.051 | −0.072 | −0.165 | −0.019 | 0.000 | 0.000 | 0.066 | 0.011 |
| +yz | −0.003 | 0.016 | 0.018 | 0.059 | 0.000 | 0.000 | 0.024 | 0.010 |
| −yz | 0.003 | −0.016 | −0.019 | −0.059 | 0.000 | 0.000 | 0.024 | 0.010 |
| +xz | 0.000 | −0.001 | −0.001 | 0.000 | 0.016 | 0.001 | 0.007 | 0.015 |
| −xz | 0.000 | −0.001 | −0.001 | 0.000 | −0.016 | −0.001 | 0.006 | 0.015 |
| +xy | −0.001 | −0.003 | 0.000 | 0.000 | 0.001 | 0.086 | 0.035 | 0.008 |
| −xy | −0.001 | −0.003 | 0.000 | 0.000 | −0.001 | −0.086 | 0.035 | 0.008 |

Each column of the stiffness is the difference between two such stresses over 0.012. So C₁₁ = (0.221 − (−0.231))/0.012 = 37.7 GPa. Making the matrix symmetric and giving it the relaxed structure's symmetry changes no entry by more than 0.1 GPa.

| C (GPa) | xx | yy | zz | yz | xz | xy |
| --- | --- | --- | --- | --- | --- | --- |
| xx | 37.7 | 18.4 | 8.2 | −0.6 | 0.0 | 0.0 |
| yy | 18.4 | 49.6 | 11.7 | 2.6 | 0.0 | 0.0 |
| zz | 8.2 | 11.7 | 26.5 | 3.1 | 0.0 | 0.0 |
| yz | −0.6 | 2.6 | 3.1 | 9.9 | 0.0 | 0.0 |
| xz | 0.0 | 0.0 | 0.0 | 0.0 | 2.7 | 0.2 |
| xy | 0.0 | 0.0 | 0.0 | 0.0 | 0.2 | 14.4 |

Its least eigenvalue is 2.7 GPa, so it resists every strain. Its inverse is the compliance S, and one over the sum of S's upper left nine entries is the static bulk modulus under even pressure, 18.4 GPa.

#### Grüneisen parameters

The force constants were calculated again in each of the twelve strained cells. A mode with eigenvector e and angular frequency ω then has γᵢ = −⟨e|∂D/∂εᵢ|e⟩/(2ω²) = −∂ln ω/∂εᵢ, where D is the dynamical matrix, and its volume parameter is the mean of γ along x, y and z. The optical modes at Γ are these. Each tensor is given the relaxed structure's symmetry, since a supercell can have less. Modes within 0.005 THz share their mean. No separate long-range electric term is added to the phonons, so the splitting of longitudinal from transverse optical modes is missing at Γ and rough near it.

| Mode | THz | Mostly | γ xx | γ yy | γ zz | γ volume |
| --- | --- | --- | --- | --- | --- | --- |
| 4 | 0.41 | Rb 50% | 0.89 | 1.40 | 6.77 | 3.02 |
| 5 | 0.89 | Rb 52% | 0.79 | −0.41 | 2.56 | 0.98 |
| 6 | 1.01 | Xe 78% | 1.74 | 0.77 | 5.44 | 2.65 |
| 7 | 1.15 | Xe 73% | 0.32 | 1.10 | 2.06 | 1.16 |
| 8 | 1.38 | Rb 79% | −2.29 | 0.81 | −0.50 | −0.66 |
| 9 | 1.47 | Rb 49% | 2.03 | 1.08 | 4.99 | 2.70 |
| 10 | 1.51 | Xe 48% | 0.71 | −0.97 | 2.18 | 0.64 |
| 11 | 1.67 | Rb 44% | 0.65 | −0.50 | 2.15 | 0.77 |
| 12 | 1.76 | Xe 62% | 1.74 | −0.24 | 5.30 | 2.27 |
| 13 | 1.82 | Xe 68% | 1.62 | 1.37 | 4.36 | 2.45 |
| 14 | 1.83 | Xe 76% | 1.10 | 4.33 | 2.09 | 2.51 |
| 15 | 1.94 | Rb 45% | 2.42 | 4.40 | 1.61 | 2.81 |
| 16 | 2.00 | Rb 67% | 0.69 | 0.81 | 1.44 | 0.98 |
| 17 | 2.02 | Rb 88% | 3.17 | 4.51 | 0.62 | 2.77 |
| 18 | 2.09 | Rb 54% | 2.75 | 4.17 | 2.12 | 3.01 |
| 19 | 2.30 | F 85% | 1.03 | 4.83 | 3.52 | 3.13 |
| 20 | 2.42 | Rb 53% | 1.21 | 0.94 | 2.11 | 1.42 |
| 21 | 2.64 | F 94% | 0.87 | 4.03 | 2.33 | 2.41 |
| 22 | 2.72 | Xe 73% | 2.01 | 5.39 | 1.49 | 2.96 |
| 23 | 2.79 | Xe 68% | 1.90 | 4.26 | 1.39 | 2.52 |
| 24 | 3.09 | Rb 61% | 0.87 | 0.93 | 1.53 | 1.11 |
| 25 | 3.29 | Rb 89% | 1.92 | 2.25 | 0.20 | 1.46 |
| 26 | 3.32 | Rb 89% | 1.87 | 1.67 | 0.29 | 1.28 |
| 27 | 3.39 | F 96% | 0.57 | 0.31 | 4.38 | 1.75 |
| 28 | 3.61 | F 96% | 0.66 | 0.57 | 3.81 | 1.68 |
| 29 | 3.62 | F 65% | 1.60 | 1.46 | 2.45 | 1.84 |
| 30 | 3.84 | F 97% | 1.73 | 2.10 | 1.91 | 1.91 |
| 31 | 4.36 | F 89% | 3.90 | 4.73 | −0.58 | 2.68 |
| 32 | 4.41 | F 91% | 3.67 | 4.46 | −0.50 | 2.55 |
| 33 | 4.47 | F 89% | −0.01 | −0.41 | 1.95 | 0.51 |
| 34 | 4.48 | F 92% | 1.38 | 0.38 | 2.26 | 1.34 |
| 35 | 4.58 | F 82% | 1.08 | 1.15 | 0.88 | 1.04 |
| 36 | 4.70 | F 78% | 2.27 | 1.27 | 1.59 | 1.71 |
| 37 | 4.75 | F 93% | 3.47 | 4.47 | −0.11 | 2.61 |
| 38 | 4.86 | F 91% | 3.15 | 3.98 | 0.03 | 2.39 |
| 39 | 4.99 | F 87% | 2.44 | 2.17 | 1.44 | 2.02 |
| 40 | 5.07 | F 84% | 2.69 | 2.16 | 1.10 | 1.98 |
| 41 | 5.42 | F 97% | −0.51 | −0.33 | 1.75 | 0.30 |
| 42 | 5.56 | F 75% | −0.53 | −0.40 | 1.71 | 0.26 |
| 43 | 6.28 | F 78% | 0.02 | 0.42 | 0.26 | 0.23 |
| 44 | 6.54 | F 82% | 0.02 | 0.51 | 0.30 | 0.28 |
| 45 | 6.89 | F 95% | 1.59 | 1.37 | 0.14 | 1.03 |
| 46 | 6.92 | F 92% | 1.29 | 1.16 | 0.05 | 0.83 |
| 47 | 6.99 | F 87% | 0.02 | 0.21 | 0.88 | 0.37 |
| 48 | 7.06 | F 88% | 0.89 | 0.93 | 0.45 | 0.76 |
| 49 | 7.15 | F 84% | 0.47 | 0.55 | 0.72 | 0.58 |
| 50 | 7.20 | F 89% | 0.07 | 0.30 | 0.90 | 0.42 |
| 51 | 7.65 | F 92% | 0.73 | 0.34 | 1.01 | 0.69 |
| 52 | 7.74 | F 91% | 0.78 | 0.21 | 0.90 | 0.63 |
| 53 | 14.90 | F 81% | 0.08 | 0.14 | −0.04 | 0.06 |
| 54 | 15.13 | F 96% | 0.11 | 0.26 | 0.13 | 0.17 |
| 55 | 15.25 | F 95% | 0.13 | 0.25 | 0.05 | 0.14 |
| 56 | 15.51 | F 96% | 0.08 | 0.29 | 0.18 | 0.18 |
| 57 | 15.64 | F 82% | 0.06 | 0.14 | −0.05 | 0.05 |
| 58 | 15.86 | F 99% | 0.18 | 0.38 | 0.26 | 0.27 |
| 59 | 15.97 | F 78% | 0.12 | 0.20 | 0.07 | 0.13 |
| 60 | 16.19 | F 81% | 0.14 | 0.07 | 0.13 | 0.11 |

Over the whole mesh, with the branches numbered by frequency at each wave vector:

| Branch | Range (THz) | Mean γ | Its standard deviation | Heat capacity at 300 K (k) | Mostly |
| --- | --- | --- | --- | --- | --- |
| 1 | 0.12 to 1.13 | 2.16 | 0.69 | 0.999 | Xe 68% |
| 2 | 0.18 to 1.19 | 1.85 | 0.49 | 0.998 | Xe 64% |
| 3 | 0.34 to 1.37 | 1.87 | 0.48 | 0.997 | Xe 54% |
| 4 | 0.49 to 1.42 | 1.86 | 0.41 | 0.997 | Xe 52% |
| 5 | 0.76 to 1.73 | 1.82 | 0.53 | 0.996 | Xe 54% |
| 6 | 1.00 to 1.76 | 1.78 | 0.51 | 0.996 | Xe 55% |
| 7 | 1.06 to 1.78 | 1.83 | 0.41 | 0.995 | Xe 53% |
| 8 | 1.25 to 1.91 | 1.89 | 0.46 | 0.995 | Xe 49% |
| 9 | 1.39 to 1.94 | 1.64 | 0.68 | 0.994 | Rb 41% |
| 10 | 1.42 to 1.98 | 1.64 | 0.71 | 0.993 | Rb 44% |
| 11 | 1.58 to 2.08 | 1.68 | 0.61 | 0.993 | Rb 42% |
| 12 | 1.63 to 2.16 | 1.77 | 0.55 | 0.992 | Rb 52% |
| 13 | 1.67 to 2.22 | 1.89 | 0.55 | 0.992 | Rb 44% |
| 14 | 1.78 to 2.30 | 1.91 | 0.48 | 0.991 | Rb 46% |
| 15 | 1.79 to 2.41 | 1.77 | 0.54 | 0.990 | Rb 54% |
| 16 | 1.88 to 2.46 | 1.87 | 0.56 | 0.990 | Rb 50% |
| 17 | 1.93 to 2.52 | 1.91 | 0.50 | 0.989 | Rb 56% |
| 18 | 2.03 to 2.62 | 2.02 | 0.56 | 0.988 | Rb 53% |
| 19 | 2.27 to 2.67 | 2.33 | 0.41 | 0.987 | Xe 45% |
| 20 | 2.34 to 2.71 | 2.28 | 0.39 | 0.986 | Xe 43% |
| 21 | 2.54 to 2.95 | 2.04 | 0.43 | 0.985 | F 42% |
| 22 | 2.59 to 3.00 | 1.82 | 0.70 | 0.984 | Rb 42% |
| 23 | 2.73 to 3.07 | 1.77 | 0.56 | 0.982 | F 45% |
| 24 | 2.84 to 3.18 | 1.41 | 0.47 | 0.981 | Rb 54% |
| 25 | 2.92 to 3.27 | 1.30 | 0.24 | 0.980 | Rb 71% |
| 26 | 2.99 to 3.32 | 1.42 | 0.24 | 0.979 | Rb 78% |
| 27 | 3.24 to 3.40 | 2.01 | 0.23 | 0.977 | F 74% |
| 28 | 3.35 to 3.61 | 1.97 | 0.14 | 0.974 | F 86% |
| 29 | 3.53 to 3.99 | 1.90 | 0.12 | 0.970 | F 88% |
| 30 | 3.81 to 4.20 | 1.83 | 0.18 | 0.967 | F 92% |
| 31 | 4.20 to 4.43 | 1.35 | 0.45 | 0.962 | F 87% |
| 32 | 4.26 to 4.45 | 0.96 | 0.62 | 0.961 | F 86% |
| 33 | 4.30 to 4.53 | 0.88 | 0.70 | 0.960 | F 87% |
| 34 | 4.34 to 4.57 | 1.03 | 0.72 | 0.959 | F 88% |
| 35 | 4.42 to 4.76 | 1.55 | 0.48 | 0.955 | F 84% |
| 36 | 4.57 to 4.78 | 1.36 | 0.41 | 0.954 | F 85% |
| 37 | 4.74 to 5.10 | 2.21 | 0.42 | 0.951 | F 90% |
| 38 | 4.77 to 5.12 | 2.14 | 0.35 | 0.950 | F 90% |
| 39 | 4.86 to 5.19 | 1.99 | 0.21 | 0.948 | F 91% |
| 40 | 5.04 to 5.27 | 1.88 | 0.30 | 0.946 | F 90% |
| 41 | 5.30 to 6.28 | 1.25 | 0.42 | 0.931 | F 92% |
| 42 | 5.33 to 6.47 | 1.15 | 0.39 | 0.926 | F 93% |
| 43 | 6.16 to 6.68 | 0.87 | 0.33 | 0.917 | F 90% |
| 44 | 6.28 to 6.83 | 0.70 | 0.28 | 0.912 | F 87% |
| 45 | 6.52 to 6.91 | 0.63 | 0.24 | 0.909 | F 86% |
| 46 | 6.59 to 7.21 | 0.58 | 0.17 | 0.904 | F 85% |
| 47 | 6.81 to 7.23 | 0.51 | 0.16 | 0.901 | F 85% |
| 48 | 6.88 to 7.30 | 0.56 | 0.16 | 0.899 | F 86% |
| 49 | 7.15 to 7.44 | 0.53 | 0.06 | 0.893 | F 87% |
| 50 | 7.20 to 7.63 | 0.61 | 0.10 | 0.889 | F 87% |
| 51 | 7.49 to 7.74 | 0.55 | 0.07 | 0.884 | F 89% |
| 52 | 7.65 to 7.88 | 0.59 | 0.05 | 0.881 | F 88% |
| 53 | 14.61 to 15.07 | 0.06 | 0.03 | 0.638 | F 84% |
| 54 | 14.99 to 15.20 | 0.14 | 0.03 | 0.628 | F 93% |
| 55 | 15.11 to 15.47 | 0.12 | 0.02 | 0.623 | F 88% |
| 56 | 15.30 to 15.61 | 0.12 | 0.02 | 0.618 | F 92% |
| 57 | 15.34 to 15.84 | 0.14 | 0.05 | 0.613 | F 90% |
| 58 | 15.55 to 15.94 | 0.20 | 0.04 | 0.606 | F 92% |
| 59 | 15.60 to 16.73 | 0.16 | 0.04 | 0.599 | F 88% |
| 60 | 15.63 to 17.28 | 0.16 | 0.02 | 0.590 | F 83% |

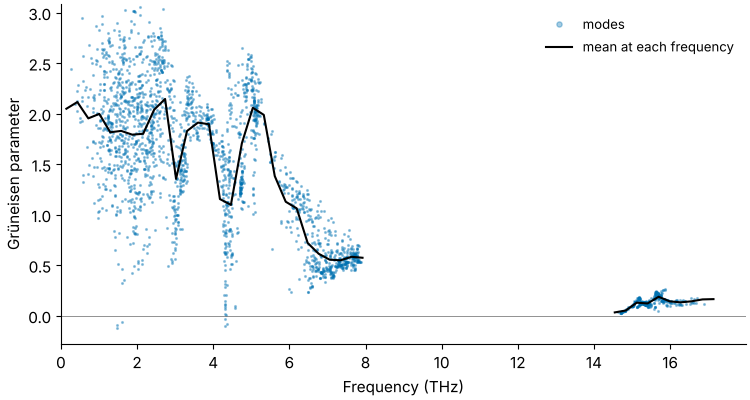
The volume Grüneisen parameters of 2,500 modes of S1 picked at random from the mesh, of which 5 lie outside the plot. A positive one softens as the crystal swells. Modes with a negative one hold 0.5% of the heat capacity at 300 K.

#### Expansion to first order

Warming at a fixed cell builds up a thermal pressure, positive in compression, whose slope with temperature is Σ c·γᵢ/V over the modes, where c is a mode's heat capacity. Letting the cell yield turns that into α = S·Σ c·γ/V. At 300 K, Cv = 2.7471 k per atom and V = 21.462 Å³ per atom, so Cv/V = 1.7673 MPa/K.

| Direction | γ, weighted by heat capacity | Thermal pressure's slope (MPa/K) | α (10⁻⁶/K) |
| --- | --- | --- | --- |
| xx | 1.355 | 2.395 | 35.31 |
| yy | 1.459 | 2.578 | 22.04 |
| zz | 1.425 | 2.519 | 77.92 |
| yz | −0.006 | −0.010 | −29.27 |
| xz | 0.000 | 0.000 | −0.06 |
| xy | 0.000 | 0.000 | 0.02 |

The first three add up to a volume coefficient of 135.3×10⁻⁶/K, and the shears are engineering strains. The tensor's principal values are 18.4, 35.3, 81.5×10⁻⁶/K. Zero-point motion alone swells the static cell by 1.08% in volume. The heat capacity at constant pressure adds T·V·α·C·α, which is 0.1576 k per atom at 300 K.

| T (K) | γ = αBV/Cv | α along a (10⁻⁶/K) | along b | along c | α volume | Volume over the static one (%) | Cp (J/(K mol of atoms)) |
| --- | --- | --- | --- | --- | --- | --- | --- |
| 30 | 1.956 | 27.61 | 8.92 | 4.13 | 44.18 | 1.130 | 5.395 |
| 40 | 1.887 | 36.07 | 13.03 | 7.37 | 61.49 | 1.184 | 7.800 |
| 50 | 1.830 | 42.49 | 16.66 | 10.06 | 75.47 | 1.252 | 9.890 |
| 75 | 1.720 | 52.56 | 23.54 | 14.62 | 99.02 | 1.473 | 13.888 |
| 100 | 1.644 | 57.91 | 27.79 | 17.21 | 112.30 | 1.739 | 16.570 |
| 125 | 1.588 | 61.01 | 30.39 | 18.76 | 120.18 | 2.030 | 18.457 |
| 150 | 1.544 | 62.96 | 32.03 | 19.77 | 125.13 | 2.337 | 19.869 |
| 200 | 1.479 | 65.15 | 33.86 | 20.97 | 130.72 | 2.979 | 21.861 |
| 250 | 1.438 | 66.30 | 34.79 | 21.63 | 133.60 | 3.640 | 23.196 |
| 300 | 1.411 | 66.96 | 35.31 | 22.04 | 135.27 | 4.313 | 24.152 |
| 350 | 1.392 | 67.39 | 35.63 | 22.30 | 136.32 | 4.992 | 24.876 |
| 400 | 1.379 | 67.67 | 35.85 | 22.48 | 137.02 | 5.675 | 25.454 |

Under 30 K the mesh is too coarse for the few modes that count. By 450 K the strain from warming has passed 1.7% in the mean or 3% in one direction, and a theory of first order gives no value.

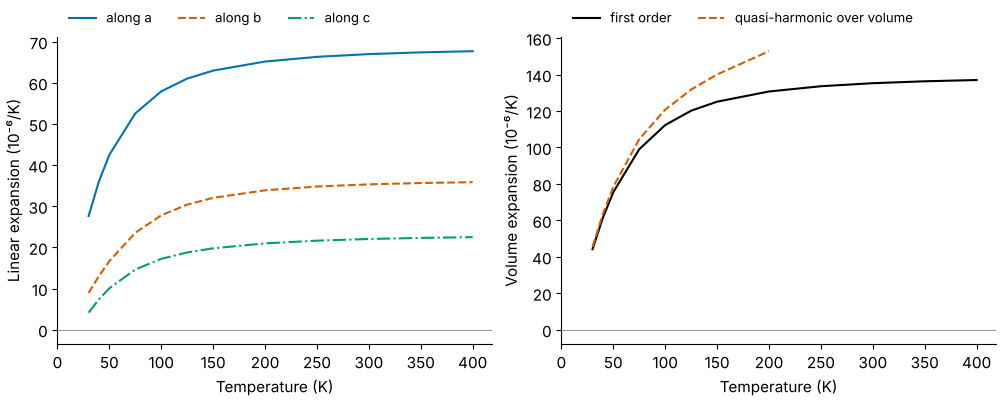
The coefficients of thermal expansion of S1, along the conventional cell's axes to first order (left) and of its volume (right). The first-order curves end before the strain from warming passes 1.7% in the mean or 3% in one direction. The quasi-harmonic curve ends where its least free energy leaves the volumes in the fit, or at 1,000 K.

#### The quasi-harmonic approximation over volume

At each of these volumes the cell's shape and the atoms were relaxed in the static potential, and the phonons were calculated again. Energies are in meV per atom, the static one being measured from the static minimum.

| Change (%) | Volume (Å³/atom) | Static energy | Static pressure (GPa) | Lowest mode (THz) | Mean (THz) | Phonons' free energy at 0 K | 300 K | 600 K | 900 K | In the fit |
| --- | --- | --- | --- | --- | --- | --- | --- | --- | --- | --- |
| −3.5 | 20.710 | 1.67 | 0.745 | 0.14 | 5.503 | 34.14 | −28.41 | −170.24 | −351.39 | yes |
| −2.0 | 21.032 | 0.52 | 0.400 | 0.13 | 5.431 | 33.69 | −30.04 | −173.41 | −356.11 | yes |
| −1.0 | 21.247 | 0.13 | 0.192 | 0.13 | 5.387 | 33.42 | −31.06 | −175.40 | −359.09 | yes |
| 0.0 | 21.462 | 0.00 | 0.000 | 0.12 | 5.344 | 33.15 | −32.10 | −177.44 | −362.14 | yes |
| 1.0 | 21.676 | 0.12 | −0.176 | 0.09 | 5.302 | 32.89 | −33.15 | −179.48 | −365.18 | yes |
| 2.0 | 21.891 | 0.47 | −0.338 | 0.08 | 5.260 | 32.63 | −34.22 | −181.58 | −368.32 | yes |
| 3.5 | 22.213 | 1.37 | −0.555 | 0.09 | 5.203 | 32.27 | −35.68 | −184.43 | −372.58 | yes |
| 5.0 | 22.535 | 2.68 | −0.743 | 0.10i | 5.146 | 31.92 | −37.28 | −187.58 | −377.27 | no |
| 7.0 | 22.964 | 4.95 | −0.942 | 0.31i | 5.077 | 31.50 | −39.40 | −191.74 | −383.49 | no |
| 9.5 | 23.500 | 8.40 | −1.107 | 0.44i | 5.008 | 31.07 | −41.75 | −196.36 | −390.39 | no |

Modes that are imaginary or under 0.1 THz are left out of the sums, and take their entropy with them. So the fit uses the longest run of volumes round the static one in which a real lowest mode keeps a third of its frequency, the share that is left out changes by under 0.05%, the cell relaxed, and the results lie on smooth curves.

The static energy is fitted by a third-order Birch–Murnaghan curve, which gives the calculated pressures within 0.01 GPa, and the phonons' free energy by a parabola, which misses it at 300 K by at most 0.043 meV per atom. Their sum F is least at the equilibrium volume. There B = V·∂²F/∂V², α = (∂s/∂V)/B with s the entropy, and Cp = Cv + T·V·B·α².

| T (K) | Volume (Å³/atom) | B (GPa) | α volume (10⁻⁶/K) | The same to first order | Cp (J/(K mol of atoms)) |
| --- | --- | --- | --- | --- | --- |
| 0 | 21.6956 | 17.6 | 0.0 | 0.0 | 0.000 |
| 50 | 21.7339 | 17.3 | 78.4 | 75.5 | 10.075 |
| 75 | 21.7842 | 17.0 | 104.5 | 99.0 | 14.076 |
| 100 | 21.8458 | 16.6 | 120.8 | 112.3 | 16.752 |
| 125 | 21.9153 | 16.2 | 131.8 | 120.2 | 18.638 |
| 150 | 21.9901 | 15.9 | 140.1 | 125.1 | 20.057 |
| 200 | 22.1519 | 15.0 | 152.8 | 130.7 | 22.091 |

By 250 K the least free energy has left the volumes in the fit, and no value is given.

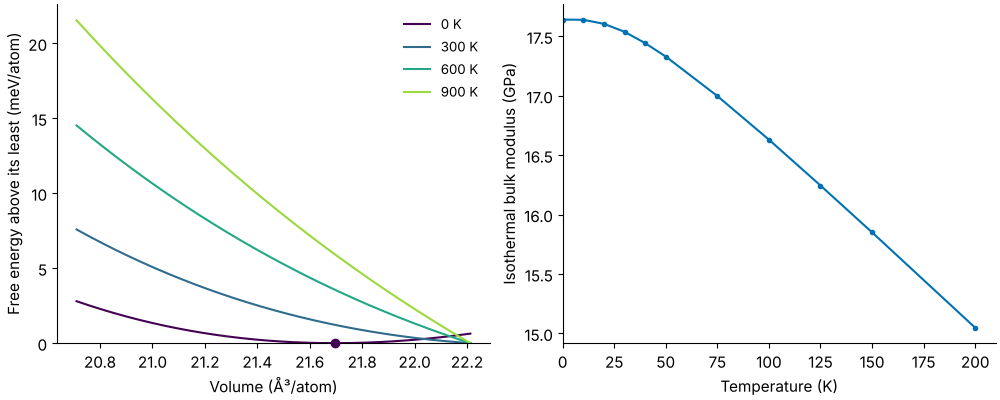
The fitted quasi-harmonic free energy of S1 against volume, each curve measured from its own lowest value, with a dot on each minimum that lies inside the range (left). The bulk modulus is the curvature at the minimum (right).

#### Error bars

The first-order calculation was repeated with a supercell of 840 atoms, a mesh of 14×6×4 and strains of ±1.0%. Its lowest mode is 0.47i THz. At 300 K the two runs give the following.

| Run | α along a (10⁻⁶/K) | along b | along c | α volume | γ = αBV/Cv | Static B (GPa) | Cp (J/(K mol of atoms)) | Entropy (J/(K mol of atoms)) |
| --- | --- | --- | --- | --- | --- | --- | --- | --- |
| Main | 66.96 | 35.31 | 22.04 | 135.27 | 1.41 | 18.43 | 24.15 | 37.66 |
| Repeated | 62.36 | 35.24 | 24.18 | 133.71 | 1.39 | 18.40 | 24.10 | 37.59 |

The route over volume ends at 200 K, so the two theories' difference there is carried to 300 K in proportion to the temperature.

The potential was tested against r²SCAN+rVV10 in a cell of 20 atoms of S1, at rest and with every atom moved at random by about 0.06 Å along each axis, one way and then the opposite way. The part of the forces that changes sign is harmonic, and the part that keeps its sign is anharmonic.

| Part | DFT's rms force (eV/Å) | The potential's over DFT's, by least squares | Rms miss |
| --- | --- | --- | --- |
| Harmonic | 0.6395 | 0.96 | 6% |
| Anharmonic | 0.0807 | 0.95 | 7% |

Scaling each set of constants to match DFT gives a further row. The expansion goes as the cubic constants over the square of the harmonic ones, γ as their plain ratio, B as the harmonic ones, and the entropy as −1.5R times their logarithm.

| Value | Source | Arithmetic | Change |
| --- | --- | --- | --- |
| Volume expansion, first order (10⁻⁶/K) | supercell, mesh and strain | 133.71 − 135.27 | −1.56 |
| Volume expansion, first order (10⁻⁶/K) | the two theories | (152.83 − 130.72) × 300/200 | 33.17 |
| Volume expansion, first order (10⁻⁶/K) | the potential against DFT | 135.27 × (0.96²/0.95 − 1) | −4.04 |
| Grüneisen parameter, αBV/Cv | supercell, mesh and strain | 1.39 − 1.41 | −0.02 |
| Grüneisen parameter, αBV/Cv | the two theories | 33.17 × 0.0104, which is BV/Cv in 10⁶ K | 0.34 |
| Grüneisen parameter, αBV/Cv | the potential against DFT | 1.41 × (0.96/0.95 − 1) | 0.01 |
| Cp (J/(K mol of atoms)) | supercell, mesh and strain | 24.10 − 24.15 | −0.05 |
| Cp (J/(K mol of atoms)) | the expansion's bar | 2 × 33.45/135.27 × 1.31, which is Cp − Cv | 0.65 |
| Vibrational entropy (J/(K mol of atoms)) | supercell, mesh and strain | 37.59 − 37.66 | −0.07 |
| Vibrational entropy (J/(K mol of atoms)) | the potential against DFT | 1.5R × ln 0.96 | −0.51 |
| Static bulk modulus (GPa) | supercell, mesh and strain | 18.40 − 18.43 | −0.03 |
| Static bulk modulus (GPa) | the potential against DFT | 18.43 × (1/0.96 − 1) | 0.77 |

A value's bar is the root of the sum of the squares of its changes, and at least one in the last place that is printed.

### The polymorph's values

| At 300 K | Value | Error bar | The bar covers |
| --- | --- | --- | --- |
| Volume expansion, first order (10⁻⁶/K) | 135.3 | ±33.5 | supercell, mesh and strain; the two theories; the potential against DFT |
| Grüneisen parameter, αBV/Cv | 1.41 | ±0.34 | supercell, mesh and strain; the two theories; the potential against DFT |
| Cp (J/(K mol of atoms)) | 24.15 | ±0.65 | supercell, mesh and strain; the expansion's bar |
| Vibrational entropy (J/(K mol of atoms)) | 37.66 | ±0.51 | supercell, mesh and strain; the potential against DFT |
| Static bulk modulus (GPa) | 18.4 | ±0.8 | supercell, mesh and strain; the potential against DFT |
| Cp (J/(g K)) | 0.441 | ±0.012 | supercell, mesh and strain; the expansion's bar |
| Debye temperature of the hot limit, from the mean square frequency (K) | 430 | not calculated | nothing |

The linear expansion of S1 at 300 K, to first order and in 10⁻⁶/K, is:

| Run | Along a | Along b | Along c | Least principal value | Middle | Greatest |
| --- | --- | --- | --- | --- | --- | --- |
| Main | 67.0 | 35.3 | 22.0 | 18.4 | 35.3 | 81.5 |
| Repeated with other settings | 62.4 | 35.2 | 24.2 | 18.8 | 35.2 | 79.7 |

As a test, six supercells were drawn from the harmonic phonons' own distribution of displacements, with zero-point motion. This is the rms force that the harmonic constants miss in them, as a share of the whole, at the first of 100, 300 and 600 K where it passes 40%. The test's supercell is smaller than the phonons', and has harmonic constants of its own. A large share need not shift an element's mean frequency much.

| T (K) | All atoms of S1 | F | Rb | Xe |
| --- | --- | --- | --- | --- |
| 300 | 32% | 35% | 45% | 22% |
| 600 | 50% | 54% | 55% | 42% |

No bar covers anharmonicity beyond the quasi-harmonic level or the functional's error. The test against DFT enters only as overall ratios of the forces in a fixed cell, and strains nothing, so the potential's error can be far over these bars, most of all in the bulk modulus. In S1 50% of the rms force at 600 K isn't harmonic, so its values at that temperature and above are rough. For Rb in S1 45% of the rms force isn't harmonic at 300 K, so that element's motion is rough from there. No separate long-range electric term is added to the phonons, so the splitting of longitudinal from transverse optical modes is missing at Γ and rough near it. Values above room temperature assume that the phase survives.

## Thermal conductivity of the lattice of polymorph S1

The phonons here are calculated in the learned interatomic potential that was used for the structure search.

Phonons carry heat in two ways. Each mode travels as a particle until it is scattered, which gives κ = Σ c·v·v·τ/V from its heat capacity c, group velocity v and lifetime τ. Where branches lie closer together than their widths, heat also passes between them like a wave. That second part, the coherence, comes from the terms of the Green–Kubo formula that join two different branches at one wave vector, each weighted by a Lorentzian of their difference in frequency with the sum of their widths. It is negligible in simple crystals, but its share grows with temperature, and it can dominate in large or soft cells. Both need the modes' widths, and so the cubic part of the energy.

### Polymorph S1

The structure (20 atoms in the primitive cell) is at rest in the potential, and its harmonic constants come from a supercell of 1640 atoms.

#### How anharmonic it is

Six supercells were drawn at each temperature from the harmonic phonons' own distribution of displacements, with zero-point motion and without modes under 0.3 THz. The measure is the rms of the force that the harmonic constants miss, over the rms of the whole force. The test's supercell is smaller than the phonons', and has harmonic constants of its own. Perturbation theory is taken here to be rough where that passes 0.4.

| T (K) | All atoms | F | Rb | Xe |
| --- | --- | --- | --- | --- |
| 100 | 0.186 | 0.194 | 0.261 | 0.168 |
| 300 | 0.316 | 0.350 | 0.448 | 0.223 |
| 600 | 0.505 | 0.543 | 0.552 | 0.416 |

#### Third-order force constants

Each atom of the primitive cell was moved by ±0.03 Å along each axis, together with each atom within 5.98 Å of it, in a supercell of 120 atoms. That took 26,712 supercells. From the force F on a third atom, Φ = −[F(+,+) − F(+,−) − F(−,+) + F(−,−)]/(4h²), where h is the step. The constants were kept for the 13,478 ordered sets of three atoms, the first in the primitive cell, that all lie within that range of one another. They should not depend on the order of the three, and averaging over the orders changed them by 0.47%. They should also sum to zero over any one atom, since moving the whole crystal costs nothing. The cut-off breaks that rule slightly, and restoring it changed them by 0.83%.

#### Widths

A mode decays into two others, or merges with one, at a rate given by the golden rule, and its width is that rate over 2π. The sum runs over a mesh of 312 wave vectors, of which 98 are distinct, with tetrahedra for the conservation of energy. Natural isotopes add a width that doesn't depend on temperature. Widths here are full widths in THz, and a lifetime is τ = 1/(2π × width). These are the optical modes at Γ. The rule fails for a mode that is wider than its frequency, and overstates the isotopes' width in a flat branch. No separate long-range electric term is added to the phonons, so the splitting of longitudinal from transverse optical modes is missing at Γ and rough near it.

| Mode | THz | Width at 100 K | 300 K | 600 K | From isotopes | Lifetime at 300 K (ps) |
| --- | --- | --- | --- | --- | --- | --- |
| 4 | 0.41 | 0.0185 | 0.0619 | 0.1252 | 0.0000 | 2.57 |
| 5 | 0.89 | 0.0038 | 0.0128 | 0.0259 | 0.0000 | 12.4 |
| 6 | 1.01 | 0.0513 | 0.1686 | 0.3404 | 0.0001 | 0.943 |
| 7 | 1.15 | 0.0102 | 0.0338 | 0.0684 | 0.0001 | 4.69 |
| 8 | 1.38 | 0.0123 | 0.0412 | 0.0832 | 0.0001 | 3.86 |
| 9 | 1.47 | 0.0393 | 0.1271 | 0.2561 | 0.0002 | 1.25 |
| 10 | 1.51 | 0.0231 | 0.0755 | 0.1525 | 0.0003 | 2.10 |
| 11 | 1.67 | 0.0209 | 0.0674 | 0.1359 | 0.0004 | 2.35 |
| 12 | 1.76 | 0.0343 | 0.1131 | 0.2285 | 0.0005 | 1.40 |
| 13 | 1.82 | 0.0293 | 0.0963 | 0.1945 | 0.0005 | 1.65 |
| 14 | 1.83 | 0.0404 | 0.1353 | 0.2738 | 0.0006 | 1.17 |
| 15 | 1.94 | 0.0528 | 0.1978 | 0.4051 | 0.0004 | 0.803 |
| 16 | 2.00 | 0.0176 | 0.0599 | 0.1216 | 0.0004 | 2.64 |
| 17 | 2.02 | 0.0539 | 0.2176 | 0.4491 | 0.0005 | 0.730 |
| 18 | 2.09 | 0.0681 | 0.2471 | 0.5047 | 0.0006 | 0.643 |
| 19 | 2.30 | 0.0714 | 0.2318 | 0.4677 | 0.0001 | 0.686 |
| 20 | 2.42 | 0.0387 | 0.1238 | 0.2494 | 0.0005 | 1.28 |
| 21 | 2.64 | 0.1127 | 0.3634 | 0.7329 | 0.0001 | 0.438 |
| 22 | 2.72 | 0.0744 | 0.2312 | 0.4642 | 0.0007 | 0.686 |
| 23 | 2.79 | 0.0905 | 0.2754 | 0.5518 | 0.0005 | 0.577 |
| 24 | 3.09 | 0.0512 | 0.1615 | 0.3250 | 0.0005 | 0.982 |
| 25 | 3.29 | 0.0505 | 0.1609 | 0.3241 | 0.0004 | 0.987 |
| 26 | 3.32 | 0.0598 | 0.1904 | 0.3835 | 0.0002 | 0.835 |
| 27 | 3.39 | 0.1553 | 0.4966 | 1.0016 | 0.0000 | 0.320 |
| 28 | 3.61 | 0.1685 | 0.5261 | 1.0581 | 0.0000 | 0.303 |
| 29 | 3.62 | 0.0721 | 0.2278 | 0.4589 | 0.0001 | 0.698 |
| 30 | 3.84 | 0.1450 | 0.4505 | 0.9053 | 0.0000 | 0.353 |
| 31 | 4.36 | 0.1636 | 0.5392 | 1.0899 | 0.0001 | 0.295 |
| 32 | 4.41 | 0.1762 | 0.5756 | 1.1626 | 0.0000 | 0.276 |
| 33 | 4.47 | 0.1342 | 0.4010 | 0.8027 | 0.0000 | 0.397 |
| 34 | 4.48 | 0.2143 | 0.6430 | 1.2877 | 0.0000 | 0.248 |
| 35 | 4.58 | 0.0928 | 0.3130 | 0.6344 | 0.0001 | 0.508 |
| 36 | 4.70 | 0.2123 | 0.6665 | 1.3411 | 0.0006 | 0.239 |
| 37 | 4.75 | 0.1558 | 0.5274 | 1.0688 | 0.0000 | 0.302 |
| 38 | 4.86 | 0.2144 | 0.7194 | 1.4569 | 0.0000 | 0.221 |
| 39 | 4.99 | 0.1591 | 0.4969 | 0.9991 | 0.0001 | 0.320 |
| 40 | 5.07 | 0.1636 | 0.5012 | 1.0058 | 0.0001 | 0.317 |
| 41 | 5.42 | 0.0720 | 0.2094 | 0.4177 | 0.0000 | 0.760 |
| 42 | 5.56 | 0.1335 | 0.3784 | 0.7527 | 0.0000 | 0.421 |
| 43 | 6.28 | 0.0190 | 0.0527 | 0.1045 | 0.0001 | 3.02 |
| 44 | 6.54 | 0.0408 | 0.1107 | 0.2192 | 0.0004 | 1.43 |
| 45 | 6.89 | 0.6746 | 1.7553 | 3.4572 | 0.0000 | 0.0907 |
| 46 | 6.92 | 0.3957 | 1.0296 | 2.0279 | 0.0001 | 0.155 |
| 47 | 6.99 | 0.0694 | 0.1836 | 0.3637 | 0.0004 | 0.865 |
| 48 | 7.06 | 0.3645 | 0.9396 | 1.8486 | 0.0001 | 0.169 |
| 49 | 7.15 | 0.0900 | 0.2306 | 0.4536 | 0.0003 | 0.689 |
| 50 | 7.20 | 0.1522 | 0.3871 | 0.7613 | 0.0002 | 0.411 |
| 51 | 7.65 | 0.1529 | 0.3900 | 0.7683 | 0.0002 | 0.408 |
| 52 | 7.74 | 0.1029 | 0.2637 | 0.5200 | 0.0003 | 0.603 |
| 53 | 14.90 | 0.0078 | 0.0175 | 0.0338 | 0.0017 | 8.31 |
| 54 | 15.13 | 0.0081 | 0.0184 | 0.0356 | 0.0006 | 8.41 |
| 55 | 15.25 | 0.0275 | 0.0499 | 0.0926 | 0.0005 | 3.16 |
| 56 | 15.51 | 0.0070 | 0.0137 | 0.0258 | 0.0003 | 11.4 |
| 57 | 15.64 | 0.0019 | 0.0053 | 0.0105 | 0.0016 | 23.2 |
| 58 | 15.86 | 0.0036 | 0.0110 | 0.0220 | 0.0001 | 14.4 |
| 59 | 15.97 | 0.0020 | 0.0056 | 0.0111 | 0.0024 | 19.8 |
| 60 | 16.19 | 0.0028 | 0.0073 | 0.0144 | 0.0014 | 18.2 |

Over the whole mesh at 300 K, with the branches numbered by frequency and the means weighted by heat capacity:

| Branch | Mean THz | Heat capacity (kJ/(m³ K)) | Mean speed (km/s) | Mean width (THz) | Particle conductivity (mW/(m K)) |
| --- | --- | --- | --- | --- | --- |
| 1 | 0.80 | 32.0 | 0.812 | 0.0671 | 37.6 |
| 2 | 0.94 | 32.0 | 0.814 | 0.0688 | 54.0 |
| 3 | 1.10 | 32.0 | 0.847 | 0.0760 | 31.2 |
| 4 | 1.19 | 32.1 | 0.866 | 0.0793 | 45.3 |
| 5 | 1.33 | 32.0 | 0.726 | 0.0920 | 18.0 |
| 6 | 1.41 | 32.0 | 0.646 | 0.1003 | 10.5 |
| 7 | 1.50 | 32.0 | 0.676 | 0.1048 | 13.0 |
| 8 | 1.60 | 32.0 | 0.674 | 0.1147 | 10.6 |
| 9 | 1.69 | 32.0 | 0.667 | 0.1053 | 11.4 |
| 10 | 1.76 | 32.0 | 0.624 | 0.1109 | 11.0 |
| 11 | 1.84 | 31.9 | 0.613 | 0.1108 | 8.4 |
| 12 | 1.92 | 31.9 | 0.586 | 0.1273 | 6.1 |
| 13 | 1.99 | 31.9 | 0.631 | 0.1272 | 8.2 |
| 14 | 2.06 | 31.9 | 0.578 | 0.1364 | 5.4 |
| 15 | 2.13 | 31.9 | 0.720 | 0.1292 | 11.1 |
| 16 | 2.20 | 31.8 | 0.670 | 0.1485 | 6.5 |
| 17 | 2.28 | 31.8 | 0.642 | 0.1581 | 6.1 |
| 18 | 2.36 | 31.8 | 0.680 | 0.1683 | 6.7 |
| 19 | 2.47 | 31.8 | 0.580 | 0.1968 | 4.2 |
| 20 | 2.53 | 31.7 | 0.548 | 0.2056 | 3.9 |
| 21 | 2.69 | 31.7 | 0.497 | 0.2352 | 2.6 |
| 22 | 2.78 | 31.6 | 0.558 | 0.2378 | 3.3 |
| 23 | 2.88 | 31.6 | 0.478 | 0.3076 | 3.0 |
| 24 | 3.01 | 31.6 | 0.461 | 0.2697 | 2.5 |
| 25 | 3.09 | 31.5 | 0.513 | 0.2276 | 2.8 |
| 26 | 3.17 | 31.5 | 0.412 | 0.2312 | 2.0 |
| 27 | 3.32 | 31.4 | 0.230 | 0.4149 | 0.3 |
| 28 | 3.48 | 31.3 | 0.316 | 0.4760 | 0.5 |
| 29 | 3.78 | 31.2 | 0.417 | 0.4632 | 0.9 |
| 30 | 3.97 | 31.1 | 0.431 | 0.5229 | 0.7 |
| 31 | 4.28 | 30.9 | 0.278 | 0.4642 | 0.4 |
| 32 | 4.34 | 30.9 | 0.214 | 0.3733 | 0.3 |
| 33 | 4.39 | 30.9 | 0.269 | 0.3711 | 0.4 |
| 34 | 4.43 | 30.8 | 0.255 | 0.3822 | 0.4 |
| 35 | 4.64 | 30.7 | 0.293 | 0.3923 | 0.5 |
| 36 | 4.71 | 30.7 | 0.243 | 0.3576 | 0.4 |
| 37 | 4.87 | 30.6 | 0.338 | 0.4875 | 0.5 |
| 38 | 4.93 | 30.6 | 0.333 | 0.4836 | 0.5 |
| 39 | 5.04 | 30.5 | 0.325 | 0.4672 | 0.5 |
| 40 | 5.13 | 30.4 | 0.319 | 0.4356 | 0.6 |
| 41 | 5.80 | 29.9 | 1.102 | 0.5089 | 5.4 |
| 42 | 6.01 | 29.8 | 1.288 | 0.5616 | 7.2 |
| 43 | 6.40 | 29.5 | 0.972 | 0.6561 | 3.4 |
| 44 | 6.59 | 29.3 | 0.714 | 0.5549 | 2.2 |
| 45 | 6.72 | 29.2 | 0.595 | 0.6132 | 1.4 |
| 46 | 6.89 | 29.1 | 0.745 | 0.4810 | 2.6 |
| 47 | 7.01 | 29.0 | 0.568 | 0.4666 | 2.3 |
| 48 | 7.10 | 28.9 | 0.579 | 0.4606 | 1.8 |
| 49 | 7.33 | 28.7 | 0.403 | 0.2632 | 1.3 |
| 50 | 7.46 | 28.6 | 0.498 | 0.4070 | 1.9 |
| 51 | 7.65 | 28.4 | 0.307 | 0.4292 | 0.4 |
| 52 | 7.77 | 28.3 | 0.268 | 0.4049 | 0.3 |
| 53 | 14.83 | 20.5 | 0.435 | 0.0423 | 12.0 |
| 54 | 15.11 | 20.2 | 0.193 | 0.0281 | 2.3 |
| 55 | 15.25 | 20.0 | 0.308 | 0.0230 | 8.1 |
| 56 | 15.39 | 19.9 | 0.267 | 0.0165 | 9.6 |
| 57 | 15.53 | 19.7 | 0.428 | 0.0138 | 28.4 |
| 58 | 15.70 | 19.5 | 0.311 | 0.0128 | 15.4 |
| 59 | 15.90 | 19.3 | 0.889 | 0.0214 | 70.5 |
| 60 | 16.12 | 19.0 | 1.236 | 0.0297 | 92.5 |

The heat capacity comes to 1.77 MJ/(m³ K), and the last column to 0.601 W/(m K). The mean mode moves at 0.55 km/s and has a width of 0.28 THz, against a mean spacing between branches of 17.28/60 = 0.29 THz. Weighted by the particle conductivity, the median speed is 1.36 km/s, the median lifetime 4.0 ps and the median mean free path 6.3 nm.

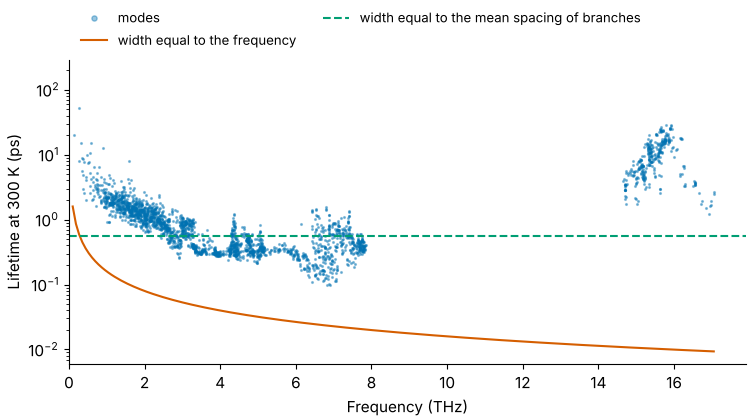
The lifetimes at 300 K of 2,500 modes of S1, picked at random from the mesh's distinct wave vectors. Modes below the dashed line overlap their neighbours, as do some above it where branches crowd. Below the solid line a mode would hardly oscillate, and none of those drawn lies there.

#### The conductivity

Conductivities are in W/(m K). x, y and z are the Cartesian axes in which the conventional cell's unit vectors are a = (−0.001, 0.257, 0.966), b = (−1.000, 0.000, −0.001), c = (0.000, −1.000, 0.000).

| T (K) | xx | yy | zz | yz | xz | xy | Mean as particles | Mean between branches | Mean in total | Width ÷ frequency, capped at 100%, mean by heat capacity |
| --- | --- | --- | --- | --- | --- | --- | --- | --- | --- | --- |
| 50 | 3.094 | 3.342 | 1.271 | 0.277 | 0.001 | 0.000 | 2.461 | 0.108 | 2.569 | 1.0% |
| 100 | 1.540 | 1.782 | 0.644 | 0.152 | 0.001 | 0.000 | 1.130 | 0.192 | 1.322 | 2.5% |
| 150 | 1.223 | 1.457 | 0.512 | 0.141 | 0.000 | 0.000 | 0.834 | 0.231 | 1.064 | 3.8% |
| 200 | 1.125 | 1.341 | 0.462 | 0.146 | 0.000 | 0.000 | 0.726 | 0.250 | 0.976 | 5.0% |
| 300 | 1.002 | 1.195 | 0.415 | 0.152 | 0.000 | 0.000 | 0.601 | 0.269 | 0.871 | 7.3% |
| 400 | 0.890 | 1.077 | 0.387 | 0.152 | 0.000 | 0.000 | 0.507 | 0.278 | 0.785 | 9.6% |
| 500 | 0.795 | 0.984 | 0.368 | 0.152 | 0.000 | 0.000 | 0.433 | 0.283 | 0.716 | 11.9% |
| 600 | 0.718 | 0.913 | 0.354 | 0.152 | 0.000 | 0.000 | 0.376 | 0.286 | 0.662 | 14.2% |
| 750 | 0.628 | 0.834 | 0.340 | 0.153 | 0.000 | 0.000 | 0.312 | 0.289 | 0.601 | 17.7% |
| 900 | 0.561 | 0.778 | 0.331 | 0.155 | 0.000 | 0.000 | 0.266 | 0.291 | 0.557 | 21.2% |

At 300 K the principal values are 0.386, 1.00 and 1.22, and the terms between branches give 31% of the mean. From 300 to 600 K the mean goes as T to the power −0.40, where particles with a classical heat capacity would give −1. The value at 50 K hangs on few modes, and is the least sure.

With the heat capacity C, the mean conductivity gives the diffusivity κ/C, which sets how fast a change of temperature spreads, and the effusivity √(κC), which sets how much heat a surface takes up.

| T (K) | κ (W/(m K)) | C (MJ/(m³ K)) | Diffusivity (mm²/s) | Effusivity (W √s/(m² K)) |
| --- | --- | --- | --- | --- |
| 100 | 1.32 | 1.26 | 1.05 | 1290 |
| 300 | 0.871 | 1.77 | 0.493 | 1240 |
| 600 | 0.662 | 1.88 | 0.351 | 1120 |

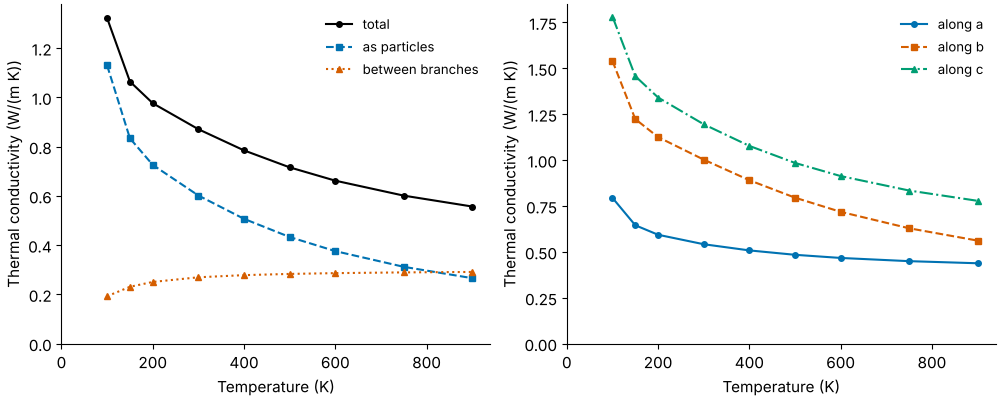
The lattice's thermal conductivity of S1, from the first run (on a mesh, with Lorentzian lines), as the mean over directions with its two parts (left), and in total along the conventional cell's axes (right).

#### Which phonons carry it

| Frequency (THz) | Particle conductivity at 300 K (mW/(m K)) |
| --- | --- |
| 0.00 to 0.86 | 122.1 |
| 0.86 to 1.73 | 118.9 |
| 1.73 to 2.59 | 68.3 |
| 2.59 to 3.45 | 16.6 |
| 3.45 to 4.31 | 2.2 |
| 4.31 to 5.18 | 3.9 |
| 5.18 to 6.04 | 9.3 |
| 6.04 to 6.90 | 12.5 |
| 6.90 to 7.77 | 8.5 |
| 7.77 to 8.63 | 0.2 |
| 8.63 to 9.49 | 0.0 |
| 9.49 to 10.35 | 0.0 |
| 10.35 to 11.22 | 0.0 |
| 11.22 to 12.08 | 0.0 |
| 12.08 to 12.94 | 0.0 |
| 12.94 to 13.81 | 0.0 |
| 13.81 to 14.67 | 0.1 |
| 14.67 to 15.53 | 36.5 |
| 15.53 to 16.39 | 167.7 |
| 16.39 to 17.26 | 34.4 |

| Mean free path up to (nm) | Share of the particle conductivity |
| --- | --- |
| 0.12 | 0.4% |
| 0.24 | 1.9% |
| 0.48 | 5.1% |
| 0.96 | 13.3% |
| 1.9 | 25.7% |
| 3.9 | 37.8% |
| 7.7 | 54.8% |
| 15 | 76.3% |
| 31 | 96.1% |
| 62 | 98.2% |

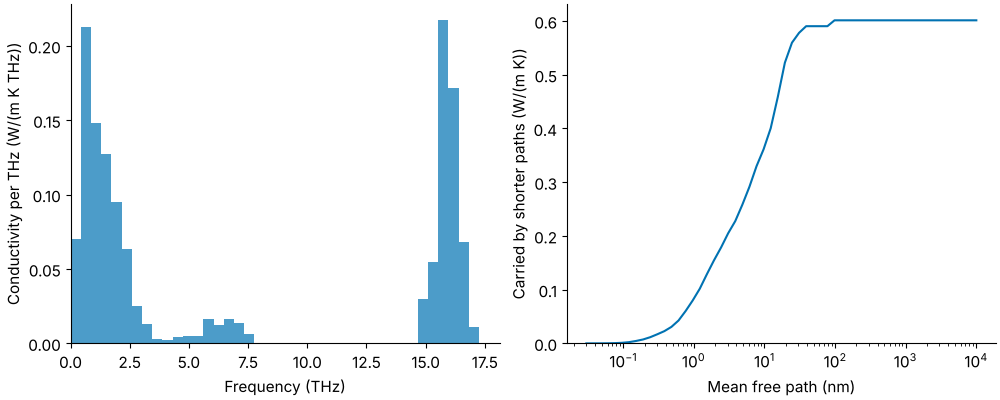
Which phonons of S1 carry the particle part of the conductivity at 300 K, by frequency (left) and accumulated over mean free path (right). Half of it comes from under 2.4 THz, and half from paths shorter than 6.3 nm.

Walls a distance L apart add a rate of about v/L to each mode. This is the mean conductivity with them, taking the terms between branches as unchanged, beside that of an isotopically pure crystal.

| T (K) | Large crystal | L = 10 nm | L = 30 nm | L = 100 nm | L = 1,000 nm | No isotopes |
| --- | --- | --- | --- | --- | --- | --- |
| 100 | 1.32 | 0.739 | 0.961 | 1.15 | 1.29 | 1.34 |
| 300 | 0.871 | 0.638 | 0.746 | 0.820 | 0.865 | 0.925 |
| 600 | 0.662 | 0.547 | 0.607 | 0.642 | 0.659 | 0.686 |

#### Convergence

At 300 K, as means over directions in W/(m K):

| Run | Wave vectors | Range of the constants (Å) | As particles | Between branches | Total |
| --- | --- | --- | --- | --- | --- |
| Main | 312 | 5.98 | 0.601 | 0.269 | 0.871 |
| Coarser mesh | 100 | 5.98 | 0.568 | 0.267 | 0.835 |
| Coarser mesh and shorter range | 100 | 4.91 | 0.600 | 0.266 | 0.866 |

The bar below also uses the test against r²SCAN+rVV10 that was made for the thermal expansion, in which the potential's harmonic forces were 0.96 times DFT's, and its anharmonic ones 0.95 times.

The runs' differences give an error bar on the mean at 300 K. Where the finer mesh gives more, what a mesh misses is taken to go as its spacing. The particle part goes as the harmonic constants to the power 3.5, over the square of the cubic ones, and the coherence roughly as the root of the harmonic ones. Scaling each set to match DFT's forces gives the last two rows.

| Source | Arithmetic | Change (W/(m K)) |
| --- | --- | --- |
| Mesh, carried on to an endless one | (0.871 − 0.835)/(∛(312/100) − 1) | 0.078 |
| Range of the constants | 0.866 − 0.835 | 0.031 |
| The potential against DFT, in the particle part | 0.601 × (0.95²/0.96^3.5 − 1) | 0.025 |
| The potential against DFT, in the coherence | 0.269 × (1/√0.96 − 1) | 0.006 |

The root of the sum of their squares is 0.088 W/(m K).

A finite mesh misses the longest sound waves, and relaxation times treat collisions that keep the crystal momentum as if they resisted the flow. Both tend to make the value too low, and leaving out four-phonon scattering and defects makes it too high.

### The polymorph's values

At 300 K the mean is 0.87 ± 0.09 W/(m K). That bar is the mean's alone, and covers the mesh and the range of the third-order constants, and the potential's difference from DFT. It doesn't cover the harmonic supercell's size, four-phonon scattering, the shift of frequencies with temperature or defects, which may matter more.

At 300 K S1 conducts 0.541, 1.00 and 1.20 W/(m K) along its conventional axes a, b and c. Half of its particle part comes from mean free paths under 6.3 nm, and grains of 30 nm would bring the mean down to 0.746 W/(m K).

The formula for the coherence counts beating within one layer, chain or molecular unit as flow, even where no force joins that unit to the next. So it can overstate the conductivity across weak bonds, and with it the mean, which the bar doesn't cover. In S1 50% of the rms force at 600 K isn't harmonic, so its values at that temperature and above are rough. For Rb in S1 45% of the rms force isn't harmonic at 300 K, so that element's motion is rough from there. No separate long-range electric term is added to the phonons, so the splitting of longitudinal from transverse optical modes is missing at Γ and rough near it. The values are for a perfect crystal, and assume that the phase survives at each temperature.



Further known sources of error: the mesh of k-points or wave vectors.

## Inelastic neutron scattering of polymorph S1

The phonons here are calculated in the learned interatomic potential that was used for the structure search.

A neutron that creates a phonon loses that phonon's energy, so the scattering at each momentum transfer Q maps the spectrum. For one mode of angular frequency ω and eigenvector e, the strength is |Σ b·exp(−Q·U·Q/2)·(Q·e)/√m|²·(n + 1)·ħ/(2ω). Σ runs over the primitive cell's N atoms, b is the natural element's coherent scattering length in pymatgen's table, U the atom's mean square displacement, m its mass and n the mode's occupation. The dynamical matrix is taken at Q with the atoms' positions in its phases, so e already holds the phase factor through which the atoms interfere. S(Q, E) is the sum of the strengths in an energy bin, averaged over the directions of Q, and divided by N and by the bin's width. Modes under 0.1 THz are left out.

### Polymorph S1

The phonons are the learned potential's, from a supercell of 1640 atoms. In each of 40 shells of Q, 0.25 1/Å thick, 100 vectors were drawn at random. The table gives S(Q, E) in thousandths of fm² per meV and atom, averaged over ranges of Q in 1/Å. Empty rows are skipped. Below the optical modes the scattering comes from few of the vectors, and is the least sure. Warming fills the low modes, but its thermal factor also weakens every one-phonon line, so the warm spectrum can lie under the cold one at high energies.

| Energy (meV) | 20 K, Q 0 to 2 | 20 K, Q 2 to 4 | 20 K, Q 4 to 6 | 20 K, Q 6 to 8 | 20 K, Q 8 to 10 | 300 K, Q 2 to 10 |
| --- | --- | --- | --- | --- | --- | --- |
| 0.0 to 1.9 | 3.8 | 24.1 | 98.4 | 44.5 | 174.6 | 307.3 |
| 1.9 to 3.7 | 2.3 | 45.3 | 112.8 | 197.5 | 224.4 | 374.5 |
| 3.7 to 5.6 | 6.5 | 77.9 | 202.8 | 364.1 | 467.3 | 485.4 |
| 5.6 to 7.4 | 7.3 | 81.3 | 207.1 | 392.2 | 494.3 | 422.6 |
| 7.4 to 9.3 | 7.6 | 80.4 | 203.8 | 368.0 | 504.8 | 350.3 |
| 9.3 to 11.1 | 7.0 | 60.9 | 149.7 | 260.6 | 365.4 | 203.3 |
| 11.1 to 13.0 | 5.6 | 54.1 | 133.0 | 227.4 | 291.6 | 144.0 |
| 13.0 to 14.9 | 7.9 | 43.7 | 114.1 | 170.9 | 254.3 | 96.8 |
| 14.9 to 16.7 | 4.4 | 26.1 | 64.0 | 111.5 | 142.3 | 50.0 |
| 16.7 to 18.6 | 10.1 | 58.4 | 135.6 | 232.0 | 327.8 | 113.0 |
| 18.6 to 20.4 | 8.1 | 46.8 | 102.0 | 180.2 | 241.0 | 96.2 |
| 20.4 to 22.3 | 6.7 | 33.5 | 78.9 | 130.6 | 187.0 | 72.5 |
| 22.3 to 24.2 | 1.0 | 7.0 | 17.5 | 29.1 | 36.5 | 14.6 |
| 24.2 to 26.0 | 1.9 | 12.8 | 34.2 | 53.9 | 75.2 | 26.0 |
| 26.0 to 27.9 | 3.2 | 24.3 | 61.1 | 94.1 | 131.3 | 37.4 |
| 27.9 to 29.7 | 3.5 | 24.4 | 61.1 | 98.9 | 140.5 | 33.7 |
| 29.7 to 31.6 | 3.7 | 19.6 | 50.4 | 83.2 | 108.7 | 26.1 |
| 31.6 to 33.4 | 2.3 | 13.0 | 29.8 | 52.8 | 73.2 | 15.5 |
| 59.5 to 61.3 | 0.3 | 2.0 | 4.9 | 9.5 | 11.5 | 2.5 |
| 61.3 to 63.2 | 1.4 | 8.9 | 21.8 | 38.3 | 49.3 | 10.1 |
| 63.2 to 65.0 | 2.3 | 13.8 | 36.1 | 59.1 | 84.2 | 16.1 |
| 65.0 to 66.9 | 0.7 | 4.8 | 12.0 | 20.8 | 26.2 | 5.4 |
| 66.9 to 68.8 | 0.3 | 1.2 | 3.2 | 4.8 | 8.1 | 1.4 |
| 68.8 to 70.6 | 0.1 | 0.6 | 1.5 | 1.6 | 2.7 | 0.5 |
| 70.6 to 72.5 | 0.0 | 0.1 | 0.3 | 0.2 | 0.1 | 0.1 |

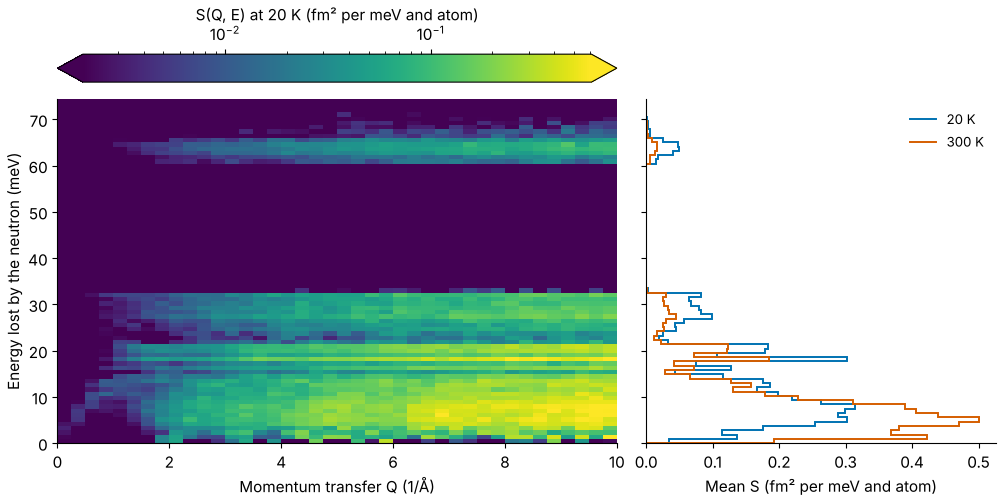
The coherent one-phonon scattering by a powder of S1 at 20 K (left, on a logarithmic scale), and its mean over Q from 2 to 10 1/Å at two temperatures (right). The speckle comes from sampling 100 vectors in each shell of Q.

These are the peaks of the mean spectrum at 20 K. A peak is a bin, 0.93 meV wide, that stands over three combined standard errors above the dip between it and any higher one. The search starts after the first bin that lies wholly above 0.1 THz, and at most the ten highest are listed.

| Energy (meV) | THz | S (fm² per meV and atom) | Standard error of S over ten batches of directions |
| --- | --- | --- | --- |
| 7.9 | 1.91 | 0.3148 | ±0.0093 |
| 16.3 | 3.93 | 0.1279 | ±0.0038 |
| 18.1 | 4.38 | 0.3022 | ±0.0052 |
| 20.9 | 5.05 | 0.1829 | ±0.0043 |
| 27.4 | 6.63 | 0.0993 | ±0.0032 |
| 32.1 | 7.75 | 0.0818 | ±0.0017 |
| 63.6 | 15.39 | 0.0489 | ±0.0009 |

### Limits

As a test, six supercells were drawn from the harmonic phonons' own distribution of displacements, with zero-point motion. This is the rms force that the harmonic constants miss in them, as a share of the whole, at the first of 100, 300 and 600 K where it passes 40%. The test's supercell is smaller than the phonons', and has harmonic constants of its own. A large share need not shift an element's mean frequency much.

| T (K) | All atoms of S1 | F | Rb | Xe |
| --- | --- | --- | --- | --- |
| 300 | 32% | 35% | 45% | 22% |
| 600 | 50% | 54% | 55% | 42% |

The bars cover the sampling alone. Incoherent scattering, absorption, scattering by several phonons and the modes' widths are left out, as is which Q and E an instrument can reach. In S1 50% of the rms force at 600 K isn't harmonic, so its values at that temperature and above are rough. For Rb in S1 45% of the rms force isn't harmonic at 300 K, so that element's motion is rough from there. No separate long-range electric term is added to the phonons, so the splitting of longitudinal from transverse optical modes is missing at Γ and rough near it.

## Powder patterns and thermal motion of polymorph S1

DFT here is VASP in r²SCAN+rVV10.

The phonons here are calculated in the learned interatomic potential that was used for the structure search.

A powder pattern is how a laboratory would recognise the phase. The lines' places follow from the cell by Bragg's law, λ = 2d sin θ, and their strengths from the structure factor F = Σ f·exp(−2π² g·U·g)·exp(2πi g·r), summed over the atoms. Here g is the reciprocal vector of length 1/d, r an atom's place, U its tensor of mean square displacements, and f its scattering strength. For X-rays f starts at the atomic number and falls with sin θ/λ, and for neutrons it's a fixed length, which doesn't grow with the atomic number. Both come from standard tables for neutral, natural atoms. The wavelength is set to λ = 1.5406 Å (copper Kα₁) throughout.

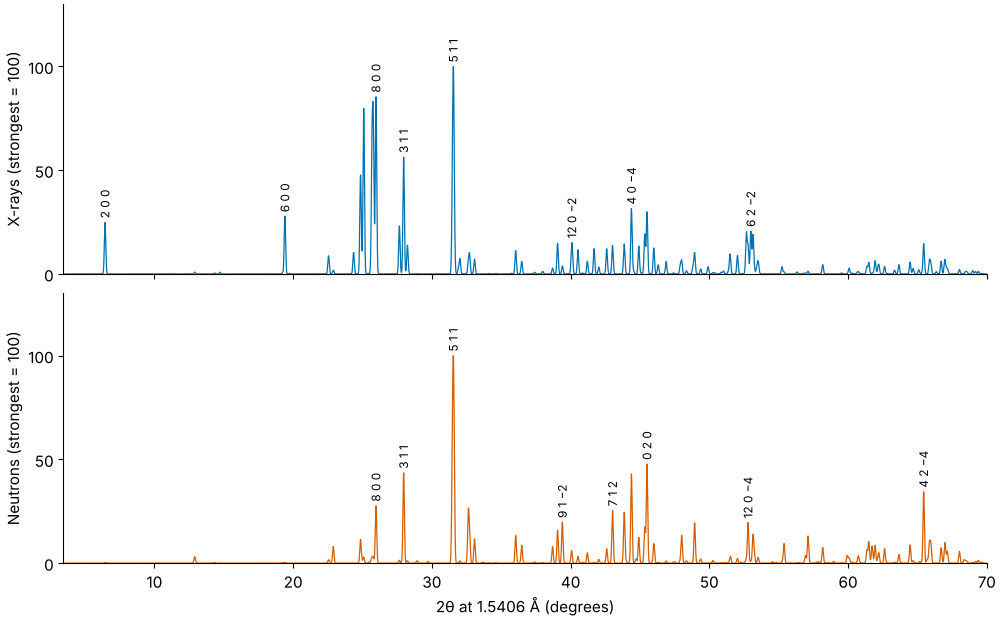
The calculated powder pattern of S1, for X-rays (top) and neutrons (bottom). Lines are given a full width of 0.12°, and some strong peaks are labelled, in the conventional cell of S1, by the reflection that adds the most at their top.

### Polymorph S1

DFT's static cell, in C2/m, has a = 27.830, b = 3.939 and c = 8.102 Å, with α = 90.0°, β = 105.9° and γ = 90.0°. The thermal strain comes from the learned potential's phonons in twelve strained cells. To first order it is the elastic compliance times Σ E·γ/V, where E is a mode's energy with its zero-point part, γ its Grüneisen tensor and V the volume. At 300 K that gives 2.11%, 1.13% and 0.73% along a, b and c. The cell then has a = 28.414, b = 3.983 and c = 8.161 Å, with α = 90.0°, β = 105.2° and γ = 90.0°, which is 4.4% larger in volume. The fractional coordinates are left as DFT's.

#### Thermal motion

An atom of mass m has U = Σ E·e·e*/(m·ω²), averaged over the mesh's wave vectors and summed over the branches, where E is a mode's energy with its zero-point part and e the atom's part of its eigenvector. These come from the learned potential's harmonic phonons, on a mesh of 18×8×6. A finite mesh misses a little of the longest waves' motion. At 300 K the distinct sites have the following, in Å², with B = 8π²U for the mean.

| Element and Wyckoff letter | x | y | z | Least U | Middle | Greatest | Mean U | B |
| --- | --- | --- | --- | --- | --- | --- | --- | --- |
| F i | 0.1941 | 0.4990 | 0.8266 | 0.0210 | 0.0246 | 0.0333 | 0.0263 | 2.08 |
| F i | 0.2989 | 0.0001 | 0.6729 | 0.0207 | 0.0234 | 0.0386 | 0.0275 | 2.17 |
| F i | 0.1094 | 0.4992 | 0.5143 | 0.0205 | 0.0353 | 0.0480 | 0.0346 | 2.73 |
| F i | 0.3992 | 0.4995 | 0.9903 | 0.0227 | 0.0332 | 0.0551 | 0.0370 | 2.92 |
| F i | 0.4716 | 0.4999 | 0.6232 | 0.0205 | 0.0465 | 0.0490 | 0.0387 | 3.06 |
| F i | 0.4694 | 0.9996 | 0.1318 | 0.0211 | 0.0417 | 0.0439 | 0.0356 | 2.81 |
| Rb i | 0.1955 | 0.9993 | 0.5699 | 0.0193 | 0.0200 | 0.0270 | 0.0221 | 1.74 |
| Rb i | 0.2967 | 0.5000 | 0.9163 | 0.0195 | 0.0221 | 0.0246 | 0.0221 | 1.74 |
| Xe i | 0.0724 | 0.4995 | 0.6970 | 0.0174 | 0.0212 | 0.0320 | 0.0235 | 1.86 |
| Xe i | 0.4353 | 0.4997 | 0.8062 | 0.0181 | 0.0234 | 0.0280 | 0.0232 | 1.83 |

| T (K) | Mean U of F | Mean U of Rb | Mean U of Xe |
| --- | --- | --- | --- |
| 0 | 0.0061 | 0.0028 | 0.0022 |
| 100 | 0.0127 | 0.0078 | 0.0080 |
| 200 | 0.0227 | 0.0149 | 0.0157 |
| 300 | 0.0333 | 0.0221 | 0.0234 |
| 400 | 0.0440 | 0.0294 | 0.0311 |
| 600 | 0.0655 | 0.0439 | 0.0466 |
| 900 | 0.0980 | 0.0658 | 0.0698 |

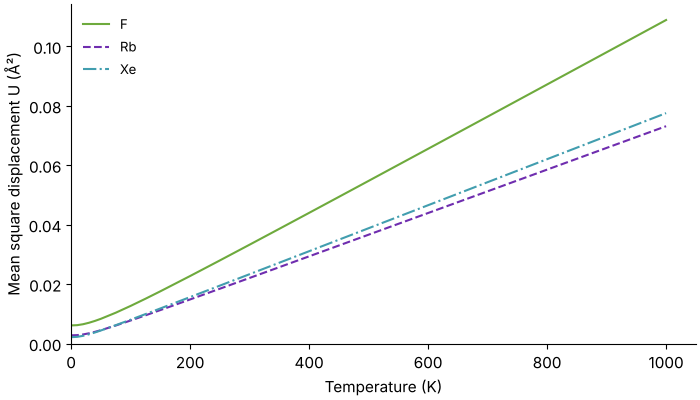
The harmonic mean square displacement along one direction in S1, averaged over directions and over each element's atoms. What remains at 0 K is zero-point motion.

#### The strongest X-ray line, worked through

For 8 0 0, d = 3.4280 Å, so 2θ = 25.97° and sin θ/λ = 0.1459 per Å. Each element's sum is over its atoms in the calculated cell of 20, and holds their phases and thermal factors.

| Element | f (electrons) | Sum, real part | Imaginary part |
| --- | --- | --- | --- |
| F | 7.63 | −0.973 | 0.000 |
| Rb | 31.85 | −3.088 | 0.000 |
| Xe | 46.89 | −3.574 | 0.000 |

Adding f times each sum gives |F| = 273.4 electrons. The line's strength is |F|² times the number of equivalent reflections, 2, times the Lorentz and polarisation factor (1 + cos²2θ)/(sin²θ·cos θ) = 36.8. Neutrons have the same form without the factor 1 + cos²2θ.

#### Lines

From 2θ = 3.1° to 70°, 125 distinct reflections reach 1% of the strongest for X-rays or for neutrons. Reflections that overlap are listed apart.

| h k l | d (Å) | 2θ (°) | Equivalents | X-ray F (electrons) | X-ray strength (strongest = 100) | Neutron F (fm) | Neutron strength (strongest = 100) |
| --- | --- | --- | --- | --- | --- | --- | --- |
| 2 0 0 | 13.7119 | 6.44 | 2 | 35.6 | 29.1 | 1.2 | 0.5 |
| 4 0 0 | 6.8559 | 12.90 | 2 | 13.5 | 1.0 | 7.6 | 5.0 |
| 6 0 0 | 4.5706 | 19.41 | 2 | 115.0 | 32.5 | 4.1 | 0.6 |
| 1 1 0 | 3.9419 | 22.54 | 4 | 31.8 | 3.6 | 1.9 | 0.2 |
| 0 0 2 | 3.9381 | 22.56 | 2 | 61.6 | 6.8 | 9.2 | 2.5 |
| 4 0 −2 | 3.8816 | 22.89 | 2 | 34.9 | 2.1 | 21.4 | 12.8 |
| 3 1 0 | 3.6515 | 24.36 | 4 | 62.9 | 12.1 | 1.4 | 0.1 |
| 1 1 −1 | 3.5793 | 24.86 | 4 | 136.8 | 54.9 | 19.1 | 17.5 |
| 6 0 1 | 3.5685 | 24.93 | 2 | 44.6 | 2.9 | 9.6 | 2.2 |
| 2 0 2 | 3.5468 | 25.09 | 2 | 254.8 | 93.4 | 14.3 | 4.8 |
| 1 1 1 | 3.4731 | 25.63 | 4 | 26.7 | 2.0 | 5.3 | 1.3 |
| 6 0 −2 | 3.4654 | 25.69 | 2 | 219.3 | 65.9 | 12.8 | 3.7 |
| 3 1 −1 | 3.4534 | 25.78 | 4 | 168.2 | 76.9 | 9.4 | 3.9 |
| 8 0 0 | 3.4280 | 25.97 | 2 | 273.4 | 100.0 | 45.0 | 44.5 |
| 5 1 0 | 3.2228 | 27.66 | 4 | 107.7 | 27.2 | 7.6 | 2.2 |
| 3 1 1 | 3.1880 | 27.96 | 4 | 169.8 | 66.0 | 42.8 | 70.0 |
| 5 1 −1 | 3.1578 | 28.24 | 4 | 85.0 | 16.2 | 6.9 | 1.8 |
| 4 0 2 | 3.0840 | 28.93 | 2 | 10.9 | 0.1 | 10.1 | 1.8 |
| 8 0 −2 | 3.0041 | 29.72 | 2 | 7.8 | 0.1 | 8.8 | 1.3 |
| 1 1 −2 | 2.8399 | 31.48 | 4 | 138.3 | 34.0 | 47.5 | 69.0 |
| 5 1 1 | 2.8339 | 31.54 | 4 | 218.3 | 84.3 | 57.3 | 100.0 |
| 3 1 −2 | 2.8291 | 31.60 | 4 | 138.1 | 33.6 | 43.7 | 57.8 |
| 7 1 −1 | 2.8022 | 31.91 | 4 | 39.8 | 2.7 | 1.0 | 0.0 |
| 7 1 0 | 2.7930 | 32.02 | 4 | 70.2 | 8.4 | 7.8 | 1.8 |
| 10 0 0 | 2.7424 | 32.63 | 2 | 86.4 | 6.1 | 51.4 | 37.7 |
| 1 1 2 | 2.7350 | 32.72 | 4 | 80.1 | 10.5 | 26.8 | 20.4 |
| 5 1 −2 | 2.7064 | 33.07 | 4 | 72.5 | 8.4 | 26.1 | 18.9 |
| 7 1 1 | 2.4901 | 36.04 | 4 | 99.9 | 13.2 | 29.9 | 21.3 |
| 9 1 −1 | 2.4614 | 36.47 | 4 | 74.6 | 7.2 | 24.4 | 13.8 |
| 12 0 −1 | 2.3668 | 37.99 | 2 | 50.3 | 1.5 | 6.1 | 0.4 |
| 5 1 2 | 2.3250 | 38.70 | 4 | 54.3 | 3.3 | 24.8 | 12.9 |
| 8 0 2 | 2.3042 | 39.06 | 2 | 176.3 | 17.2 | 50.0 | 25.7 |
| 12 0 0 | 2.2853 | 39.40 | 2 | 43.5 | 1.0 | 38.0 | 14.6 |
| 9 1 −2 | 2.2845 | 39.41 | 4 | 57.3 | 3.6 | 29.4 | 17.5 |
| 12 0 −2 | 2.2485 | 40.07 | 2 | 145.9 | 11.1 | 31.4 | 9.7 |
| 3 1 −3 | 2.2458 | 40.12 | 4 | 91.9 | 8.8 | 2.9 | 0.2 |
| 1 1 −3 | 2.2240 | 40.53 | 4 | 115.6 | 13.6 | 16.6 | 5.3 |
| 9 1 1 | 2.1891 | 41.21 | 4 | 85.4 | 7.2 | 20.7 | 8.0 |
| 11 1 −1 | 2.1647 | 41.69 | 4 | 122.0 | 14.3 | 5.6 | 0.6 |
| 1 1 3 | 2.1481 | 42.03 | 4 | 64.6 | 3.9 | 12.7 | 2.9 |
| 7 1 −3 | 2.1205 | 42.60 | 4 | 124.9 | 14.3 | 25.3 | 11.3 |
| 7 1 2 | 2.1007 | 43.02 | 4 | 133.9 | 16.0 | 48.6 | 40.8 |
| 11 1 −2 | 2.0624 | 43.86 | 4 | 140.8 | 16.9 | 48.6 | 39.5 |
| 4 0 −4 | 2.0394 | 44.38 | 2 | 297.5 | 36.9 | 91.9 | 69.2 |
| 3 1 3 | 2.0332 | 44.53 | 4 | 48.1 | 1.9 | 2.3 | 0.1 |
| 2 0 −4 | 2.0250 | 44.72 | 2 | 2.6 | 0.0 | 20.3 | 3.3 |
| 10 0 2 | 2.0165 | 44.91 | 2 | 197.1 | 15.7 | 50.0 | 20.0 |
| 9 1 −3 | 1.9984 | 45.34 | 4 | 167.9 | 22.4 | 41.7 | 27.5 |
| 0 2 0 | 1.9916 | 45.51 | 2 | 298.1 | 35.0 | 98.9 | 76.7 |
| 14 0 −2 | 1.9716 | 46.00 | 2 | 193.1 | 14.3 | 43.2 | 14.3 |
| 0 0 4 | 1.9690 | 46.06 | 2 | 13.4 | 0.1 | 13.1 | 1.3 |
| 14 0 0 | 1.9588 | 46.31 | 2 | 116.4 | 5.1 | 9.9 | 0.8 |
| 11 1 1 | 1.9363 | 46.88 | 4 | 97.8 | 7.0 | 10.6 | 1.7 |
| 5 1 3 | 1.8976 | 47.90 | 4 | 80.0 | 4.5 | 10.2 | 1.5 |
| 9 1 2 | 1.8937 | 48.00 | 4 | 102.2 | 7.3 | 38.6 | 21.3 |
| 2 0 4 | 1.8810 | 48.35 | 2 | 71.8 | 1.8 | 16.2 | 1.9 |
| 13 1 0 | 1.8641 | 48.81 | 4 | 73.7 | 3.7 | 0.5 | 0.0 |
| 11 1 −3 | 1.8600 | 48.93 | 4 | 92.1 | 5.7 | 32.2 | 14.4 |
| 13 1 −2 | 1.8594 | 48.95 | 4 | 95.5 | 6.1 | 35.2 | 17.1 |
| 10 0 −4 | 1.8444 | 49.37 | 2 | 93.1 | 2.8 | 21.8 | 3.2 |
| 6 2 0 | 1.8258 | 49.91 | 4 | 79.1 | 4.0 | 2.5 | 0.1 |
| 14 0 −3 | 1.8139 | 50.26 | 2 | 45.4 | 0.6 | 17.1 | 1.9 |
| 1 1 −4 | 1.7886 | 51.02 | 4 | 52.5 | 1.7 | 2.7 | 0.1 |
| 0 2 2 | 1.7773 | 51.37 | 4 | 46.7 | 1.3 | 5.9 | 0.4 |
| 4 0 4 | 1.7734 | 51.49 | 2 | 177.5 | 9.4 | 18.4 | 2.1 |
| 7 1 −4 | 1.7726 | 51.52 | 4 | 42.5 | 1.1 | 2.7 | 0.1 |
| 4 2 −2 | 1.7720 | 51.53 | 4 | 30.2 | 0.5 | 15.8 | 3.2 |
| 7 1 3 | 1.7564 | 52.03 | 4 | 134.2 | 10.5 | 17.3 | 3.8 |
| 2 2 2 | 1.7366 | 52.66 | 4 | 188.7 | 20.1 | 14.1 | 2.4 |
| 1 1 4 | 1.7356 | 52.70 | 4 | 75.1 | 3.2 | 4.5 | 0.2 |
| 12 0 −4 | 1.7327 | 52.79 | 2 | 232.1 | 15.1 | 71.5 | 31.3 |
| 13 1 1 | 1.7267 | 52.99 | 4 | 118.6 | 7.8 | 7.2 | 0.6 |
| 6 2 −2 | 1.7267 | 52.99 | 4 | 170.4 | 16.2 | 7.3 | 0.6 |
| 8 2 0 | 1.7220 | 53.14 | 4 | 197.8 | 21.7 | 41.9 | 21.2 |
| 13 1 −3 | 1.7192 | 53.24 | 4 | 69.8 | 2.7 | 23.6 | 6.7 |
| 16 0 0 | 1.7140 | 53.41 | 2 | 109.6 | 3.3 | 5.3 | 0.2 |
| 9 1 −4 | 1.7114 | 53.50 | 4 | 94.3 | 4.8 | 13.6 | 2.2 |
| 11 1 2 | 1.7106 | 53.53 | 4 | 22.6 | 0.3 | 12.8 | 2.0 |
| 15 1 −1 | 1.7100 | 53.55 | 4 | 69.6 | 2.6 | 6.8 | 0.5 |
| 15 1 −2 | 1.6807 | 54.56 | 4 | 15.3 | 0.1 | 9.8 | 1.1 |
| 3 1 4 | 1.6620 | 55.22 | 4 | 57.6 | 1.7 | 6.8 | 0.5 |
| 15 1 0 | 1.6615 | 55.24 | 4 | 69.0 | 2.4 | 4.5 | 0.2 |
| 6 0 4 | 1.6576 | 55.38 | 2 | 67.7 | 1.2 | 51.6 | 15.1 |
| 11 1 −4 | 1.6325 | 56.31 | 4 | 47.8 | 1.1 | 4.8 | 0.3 |
| 14 0 −4 | 1.6162 | 56.93 | 2 | 44.3 | 0.5 | 33.0 | 5.9 |
| 10 2 0 | 1.6114 | 57.11 | 4 | 57.3 | 1.5 | 44.2 | 21.1 |
| 15 1 −3 | 1.5846 | 58.17 | 4 | 107.8 | 5.2 | 33.9 | 12.1 |
| 18 0 −2 | 1.5654 | 58.95 | 2 | 14.9 | 0.0 | 16.6 | 1.4 |
| 8 0 4 | 1.5420 | 59.94 | 2 | 25.9 | 0.1 | 34.5 | 5.9 |
| 17 1 −1 | 1.5389 | 60.07 | 4 | 87.3 | 3.2 | 20.1 | 4.0 |
| 18 0 0 | 1.5235 | 60.74 | 2 | 61.0 | 0.8 | 32.8 | 5.3 |
| 5 1 −5 | 1.5098 | 61.35 | 4 | 101.1 | 4.1 | 32.1 | 10.0 |
| 8 2 2 | 1.5067 | 61.49 | 4 | 126.5 | 6.4 | 41.4 | 16.5 |
| 16 0 −4 | 1.5020 | 61.71 | 2 | 25.8 | 0.1 | 26.8 | 3.4 |
| 12 2 0 | 1.5014 | 61.74 | 4 | 27.7 | 0.3 | 32.7 | 10.2 |
| 7 1 −5 | 1.4967 | 61.95 | 4 | 137.3 | 7.4 | 37.8 | 13.6 |
| 11 1 3 | 1.4924 | 62.15 | 4 | 76.8 | 2.3 | 17.3 | 2.8 |
| 12 2 −2 | 1.4908 | 62.22 | 4 | 107.8 | 4.5 | 26.9 | 6.8 |
| 1 1 −5 | 1.4821 | 62.63 | 4 | 106.2 | 4.3 | 34.8 | 11.3 |
| 9 1 −5 | 1.4669 | 63.35 | 4 | 74.6 | 2.1 | 9.3 | 0.8 |
| 17 1 −3 | 1.4605 | 63.66 | 4 | 119.3 | 5.2 | 27.1 | 6.7 |
| 1 1 5 | 1.4441 | 64.47 | 4 | 137.0 | 6.7 | 39.5 | 14.1 |
| 16 0 2 | 1.4397 | 64.69 | 2 | 131.8 | 3.1 | 20.7 | 1.9 |
| 10 0 4 | 1.4318 | 65.10 | 2 | 115.6 | 2.3 | 8.2 | 0.3 |
| 4 2 −4 | 1.4249 | 65.45 | 4 | 221.4 | 17.0 | 79.3 | 55.3 |
| 2 2 −4 | 1.4200 | 65.71 | 4 | 0.9 | 0.0 | 18.7 | 3.1 |
| 10 2 2 | 1.4170 | 65.86 | 4 | 147.6 | 7.5 | 41.3 | 14.9 |
| 15 1 2 | 1.4150 | 65.96 | 4 | 61.7 | 1.3 | 22.5 | 4.4 |
| 20 0 −2 | 1.4150 | 65.96 | 2 | 143.6 | 3.5 | 42.6 | 7.9 |
| 20 0 −1 | 1.4149 | 65.97 | 2 | 67.2 | 0.8 | 23.5 | 2.4 |
| 17 1 1 | 1.4077 | 66.35 | 4 | 62.3 | 1.3 | 2.4 | 0.1 |
| 14 2 −2 | 1.4011 | 66.70 | 4 | 146.5 | 7.2 | 35.9 | 11.1 |
| 0 2 4 | 1.4002 | 66.75 | 4 | 9.3 | 0.0 | 12.0 | 1.2 |
| 14 2 0 | 1.3965 | 66.95 | 4 | 96.5 | 3.1 | 5.5 | 0.3 |
| 19 1 −1 | 1.3960 | 66.98 | 4 | 122.5 | 5.0 | 42.5 | 15.4 |
| 18 0 −4 | 1.3945 | 67.06 | 2 | 92.9 | 1.4 | 6.8 | 0.2 |
| 3 1 5 | 1.3943 | 67.07 | 4 | 52.0 | 0.9 | 12.4 | 1.3 |
| 19 1 −2 | 1.3928 | 67.15 | 4 | 76.1 | 1.9 | 31.9 | 8.7 |
| 9 1 4 | 1.3922 | 67.19 | 4 | 57.1 | 1.1 | 4.5 | 0.2 |
| 13 1 3 | 1.3770 | 68.03 | 4 | 88.9 | 2.5 | 33.0 | 9.1 |
| 20 0 0 | 1.3712 | 68.36 | 2 | 8.2 | 0.0 | 22.8 | 2.2 |
| 13 1 −5 | 1.3694 | 68.46 | 4 | 64.9 | 1.3 | 14.4 | 1.7 |
| 2 2 4 | 1.3675 | 68.57 | 4 | 59.9 | 1.1 | 13.0 | 1.4 |
| 17 1 −4 | 1.3602 | 68.99 | 4 | 68.9 | 1.5 | 1.5 | 0.0 |
| 10 2 −4 | 1.3532 | 69.39 | 4 | 68.7 | 1.4 | 16.3 | 2.2 |

### Limits

As a test, six supercells were drawn from the harmonic phonons' own distribution of displacements, with zero-point motion. This is the rms force that the harmonic constants miss in them, as a share of the whole, at the first of 100, 300 and 600 K where it passes 40%. The test's supercell is smaller than the phonons', and has harmonic constants of its own. A large share need not shift an element's mean frequency much.

| T (K) | All atoms of S1 | F | Rb | Xe |
| --- | --- | --- | --- | --- |
| 300 | 32% | 35% | 45% | 22% |
| 600 | 50% | 54% | 55% | 42% |

Texture, absorption, anomalous scattering and diffuse scattering are left out. In S1 50% of the rms force at 600 K isn't harmonic, so its values at that temperature and above are rough. For Rb in S1 45% of the rms force isn't harmonic at 300 K, so that element's motion is rough from there. No separate long-range electric term is added to the phonons, so the splitting of longitudinal from transverse optical modes is missing at Γ and rough near it.

## Local structure and the atoms' vibrations of polymorph S1

The phonons here are calculated in the learned interatomic potential that was used for the structure search.

Total scattering and X-ray absorption fine structure see distances between atoms, blurred by vibration. Neighbours tend to move together, so the blur is less than their separate motions would give. For two atoms joined by the unit vector d, the mean square relative displacement is σ² = d·U₁·d + d·U₂·d − 2⟨(d·u₁)(d·u₂)⟩, where U is an atom's own mean square displacement and the last term is summed over all the phonons with their phases.

### Polymorph S1

The phonons are the learned potential's, from a supercell of 1640 atoms and a mesh of 18×8×6 wave vectors. Distances are those of its static structure, with no thermal expansion.

#### Near contacts

Each row is a set of contacts that symmetry makes equal, in the first shell of its two elements. Two elements are listed if their shortest distance is within 1.25 times the larger of their nearest-neighbour distances. A shell ends at the widest gap in their distances that begins within 1.35 times the shortest. σ² is in Å². The last column is the share of the two atoms' separate motion at 300 K that their moving together removes.

| Pair | Length (Å) | In the primitive cell | σ² at 20 K | σ² at 100 K | σ² at 200 K | σ² at 300 K | σ² at 450 K | σ² at 600 K | Correlation |
| --- | --- | --- | --- | --- | --- | --- | --- | --- | --- |
| Rb–F | 2.741 | 2 | 0.0067 | 0.0083 | 0.0132 | 0.0188 | 0.0274 | 0.0362 | 68% |
| Rb–F | 2.762 | 2 | 0.0073 | 0.0096 | 0.0157 | 0.0224 | 0.0329 | 0.0436 | 66% |
| Rb–F | 2.777 | 2 | 0.0056 | 0.0074 | 0.0118 | 0.0168 | 0.0245 | 0.0323 | 69% |
| Rb–F | 2.792 | 4 | 0.0067 | 0.0088 | 0.0142 | 0.0202 | 0.0297 | 0.0392 | 53% |
| Rb–F | 2.811 | 4 | 0.0069 | 0.0093 | 0.0151 | 0.0216 | 0.0317 | 0.0420 | 50% |
| Rb–F | 2.812 | 4 | 0.0069 | 0.0095 | 0.0155 | 0.0222 | 0.0326 | 0.0431 | 47% |
| Rb–F | 2.854 | 4 | 0.0074 | 0.0105 | 0.0175 | 0.0252 | 0.0371 | 0.0492 | 40% |
| Rb–F | 3.088 | 4 | 0.0091 | 0.0171 | 0.0309 | 0.0454 | 0.0673 | 0.0895 | 29% |
| Xe–F | 1.991 | 2 | 0.0019 | 0.0020 | 0.0021 | 0.0023 | 0.0029 | 0.0035 | 95% |
| Xe–F | 1.993 | 2 | 0.0020 | 0.0020 | 0.0021 | 0.0024 | 0.0029 | 0.0036 | 95% |
| Xe–F | 1.996 | 2 | 0.0020 | 0.0020 | 0.0021 | 0.0024 | 0.0030 | 0.0037 | 94% |
| Xe–F | 2.004 | 2 | 0.0020 | 0.0020 | 0.0022 | 0.0025 | 0.0031 | 0.0038 | 94% |

Where a shell is narrow, a measurement sees its thermal σ² and the static variance of its lengths added together. By kind, and split at any gap of over 0.2 Å, these are:

| Pair | Contacts in the primitive cell | Mean length (Å) | Static variance (Å²) | Thermal σ² at 20 K (Å²) | At 300 K | Range of lengths (Å) | Range of σ² at 300 K |
| --- | --- | --- | --- | --- | --- | --- | --- |
| Rb–F from 2.74 Å | 22 | 2.802 | 0.0011 | 0.0068 | 0.0215 | 2.741 to 2.854 | 0.0168 to 0.0252 |
| Rb–F from 3.09 Å | 4 | 3.088 | 0.0000 | 0.0091 | 0.0454 | 3.088 to 3.088 | 0.0454 to 0.0454 |
| Xe–F | 8 | 1.996 | 0.0000 | 0.0020 | 0.0024 | 1.991 to 2.004 | 0.0023 to 0.0025 |

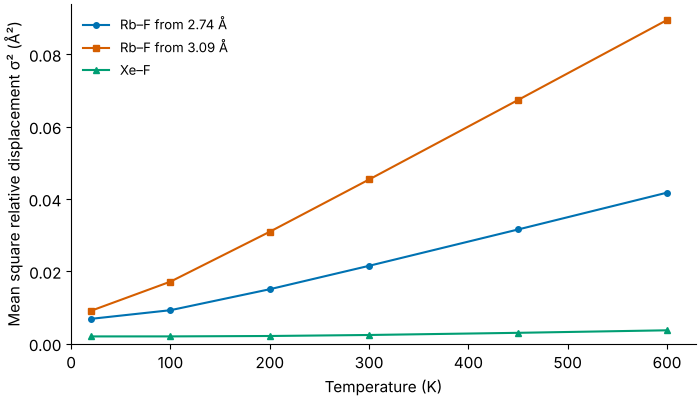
The mean σ² of each kind of near contact in S1. A stiff bond has a small value that rises slowly.

#### Pair distribution

Every pair within 13.5 Å adds a Gaussian of variance σ² at its distance. With ρᵢⱼ(r) the pairs of two elements per Å and per atom, each counted from both of its atoms, ρ the atoms per Å³ and w an element's weight, G(r) = Σ wᵢ·wⱼ·ρᵢⱼ(r)/(⟨w⟩²·r) − 4πr·ρ. Here ρ = 1/21.462. For X-rays w is taken as the atomic number, and for neutrons it is the natural element's scattering length in pymatgen's table. At 300 K, in 1/Å²:

| r (Å) | X-rays | neutrons |
| --- | --- | --- |
| 1.20 | −0.70 | −0.70 |
| 1.30 | −0.76 | −0.76 |
| 1.40 | −0.82 | −0.82 |
| 1.50 | −0.88 | −0.88 |
| 1.60 | −0.94 | −0.94 |
| 1.70 | −1.00 | −1.00 |
| 1.80 | −1.05 | −1.05 |
| 1.90 | −0.67 | −0.69 |
| 2.00 | 1.66 | 1.52 |
| 2.10 | −0.95 | −0.96 |
| 2.20 | −1.29 | −1.28 |
| 2.30 | −1.34 | −1.32 |
| 2.40 | −1.36 | −1.28 |
| 2.50 | −1.26 | −0.95 |
| 2.60 | −0.91 | −0.07 |
| 2.70 | −0.39 | 1.18 |
| 2.80 | −0.08 | 1.93 |
| 2.90 | −0.16 | 1.69 |
| 3.00 | −0.28 | 1.06 |
| 3.10 | −0.23 | 0.63 |
| 3.20 | −0.22 | 0.32 |
| 3.30 | −0.47 | −0.12 |
| 3.40 | −0.92 | −0.66 |
| 3.50 | −1.28 | −1.04 |
| 3.60 | −1.21 | −1.03 |
| 3.70 | −0.48 | −0.56 |
| 3.80 | 0.82 | 0.24 |
| 3.90 | 2.03 | 1.12 |
| 4.00 | 2.42 | 1.61 |
| 4.10 | 1.96 | 0.82 |
| 4.20 | 1.67 | 0.32 |
| 4.30 | 2.14 | 0.28 |
| 4.40 | 3.11 | 0.49 |
| 4.50 | 3.45 | 0.63 |
| 4.60 | 2.48 | 0.50 |
| 4.70 | 0.88 | 0.20 |
| 4.80 | −0.43 | −0.11 |
| 4.90 | −1.23 | −0.39 |
| 5.00 | −1.68 | −0.65 |
| 5.10 | −1.96 | −0.92 |
| 5.20 | −2.11 | −1.16 |
| 5.30 | −2.10 | −1.27 |
| 5.40 | −1.79 | −1.18 |
| 5.50 | −1.19 | −0.92 |
| 5.60 | −0.55 | −0.70 |
| 5.70 | −0.23 | −0.66 |
| 5.80 | −0.28 | −0.68 |
| 5.90 | −0.43 | −0.46 |
| 6.00 | −0.39 | 0.16 |
| 6.10 | −0.15 | 1.03 |
| 6.20 | 0.04 | 1.72 |
| 6.30 | −0.05 | 1.87 |
| 6.40 | −0.38 | 1.49 |
| 6.50 | −0.68 | 0.91 |
| 6.60 | −0.70 | 0.50 |
| 6.70 | −0.40 | 0.39 |
| 6.80 | 0.09 | 0.40 |
| 6.90 | 0.67 | 0.33 |
| 7.00 | 1.29 | 0.09 |
| 7.10 | 1.74 | −0.24 |
| 7.20 | 1.75 | −0.55 |
| 7.30 | 1.26 | −0.76 |
| 7.40 | 0.57 | −0.84 |
| 7.50 | 0.00 | −0.82 |
| 7.60 | −0.32 | −0.76 |
| 7.70 | −0.34 | −0.66 |
| 7.80 | −0.14 | −0.52 |
| 7.90 | 0.13 | −0.36 |
| 8.00 | 0.22 | −0.24 |

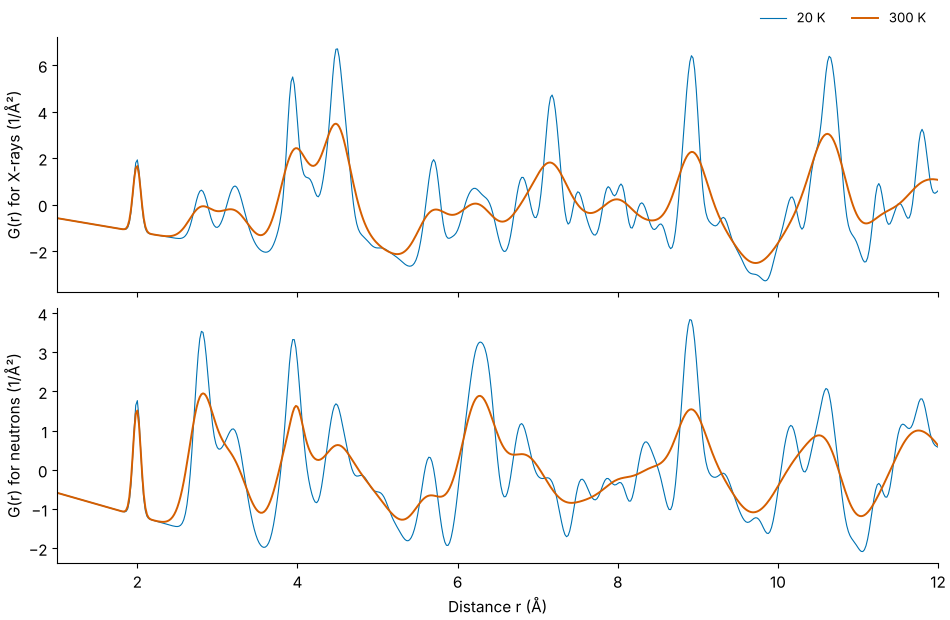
The reduced pair distribution function of S1 at 20 and 300 K, weighted for X-rays and for neutrons. The peaks' widths come from harmonic vibration alone, with no instrument's blur.

#### Kinetic energies and isotopes

An atom's kinetic energy K is half of its share of every mode's energy, and its mean force constant is its mass times its mean square angular frequency. K exceeds the classical 3kT/2 by an amount that, when hot, goes as the force constant over the mass, so among one element's sites the stiffest draws the heavy isotopes most. Modes too soft to count elsewhere are given their classical energy here. For a nominal isotope one unit heavier than the element's mean mass m, whether or not it has one, ln β = (K/kT − 3/2)/(m + 1), to first order in the mass. For the first site below at 300 K that is (40.950/25.852 − 1.5)/(19.00 + 1) = 4.20×10⁻³. Between two phases at equilibrium the difference of their 1000 ln β is the vibrational part of the fractionation, per thousand. In the heaviest elements the nucleus's size matters more.

| Element | Atoms | Nearest neighbour (Å) | K at 20 K (meV) | K at 300 K | K at 600 K | Force constant (N/m) | 1000 ln β at 300 K | At 600 K |
| --- | --- | --- | --- | --- | --- | --- | --- | --- |
| F | 2 | 2.741 | 15.499 | 40.950 | 78.653 | 33 | 4.20 | 1.06 |
| F | 2 | 2.762 | 15.570 | 40.981 | 78.669 | 34 | 4.26 | 1.08 |
| F | 2 | 1.996 | 24.182 | 45.552 | 81.141 | 110 | 13.10 | 3.47 |
| F | 2 | 1.991 | 25.086 | 45.939 | 81.351 | 117 | 13.85 | 3.67 |
| F | 2 | 1.993 | 24.150 | 45.588 | 81.163 | 111 | 13.17 | 3.49 |
| F | 2 | 2.004 | 24.432 | 45.477 | 81.089 | 109 | 12.96 | 3.42 |
| Rb | 2 | 2.762 | 7.828 | 39.368 | 77.852 | 40 | 0.26 | 0.07 |
| Rb | 2 | 2.741 | 8.329 | 39.471 | 77.904 | 47 | 0.31 | 0.08 |
| Xe | 2 | 1.996 | 10.714 | 40.810 | 78.623 | 226 | 0.59 | 0.16 |
| Xe | 2 | 1.991 | 10.818 | 40.855 | 78.649 | 232 | 0.61 | 0.16 |

### Limits

As a test, six supercells were drawn from the harmonic phonons' own distribution of displacements, with zero-point motion. This is the rms force that the harmonic constants miss in them, as a share of the whole, at the first of 100, 300 and 600 K where it passes 40%. The test's supercell is smaller than the phonons', and has harmonic constants of its own. A large share need not shift an element's mean frequency much.

| T (K) | All atoms of S1 | F | Rb | Xe |
| --- | --- | --- | --- | --- |
| 300 | 32% | 35% | 45% | 22% |
| 600 | 50% | 54% | 55% | 42% |

The motion is harmonic, so the peaks are symmetric. These values have no error bar of their own. In S1 50% of the rms force at 600 K isn't harmonic, so its values at that temperature and above are rough. For Rb in S1 45% of the rms force isn't harmonic at 300 K, so that element's motion is rough from there. No separate long-range electric term is added to the phonons, so the splitting of longitudinal from transverse optical modes is missing at Γ and rough near it.

## Optical properties of RbXeF3 in polymorph S1

It is one ordered structure, in space group C2/m.

#### Set-up

The cell has 20 atoms, and these vectors in Å, which fix the axes x, y and z and all fractional coordinates: a₁ = (3.9386, 0.0000, 0.0029); a₂ = (0.0001, 8.1016, 0.0546); a₃ = (1.9609, 3.7176, 13.4107). The ground state is that of r²SCAN+rVV10 in VASP, at 600 eV on a 6×3×2 mesh, with 152 valence electrons.

```
       N       E                     dE             d eps       ncg     rms          rms(c)
DAV:   1    -0.225314668096E+03   -0.22531E+03   -0.10883E+01  6384   0.424E+01    0.310E+01
DAV:   2    -0.243203286587E+03   -0.17889E+02   -0.35597E+02  6384   0.867E+01    0.284E+01
DAV:   3    -0.228658706480E+03    0.14545E+02   -0.27759E+01  5754   0.341E+01    0.153E+01
DAV:   4    -0.221980487004E+03    0.66782E+01   -0.17918E+01  5844   0.358E+01    0.446E+00
DAV:   5    -0.221858654019E+03    0.12183E+00   -0.16422E+00  6024   0.773E+00    0.366E+00
DAV:   6    -0.221590099584E+03    0.26855E+00   -0.23495E-01  6645   0.346E+00    0.287E+00
DAV:   7    -0.221223140847E+03    0.36696E+00   -0.30349E-01  5988   0.381E+00    0.234E+00
DAV:   8    -0.221168823517E+03    0.54317E-01   -0.10581E-01  6105   0.202E+00    0.251E+00
DAV:   9    -0.221110204759E+03    0.58619E-01   -0.54895E-02  6033   0.122E+00    0.552E+00
DAV:  10    -0.221025157737E+03    0.85047E-01   -0.96670E-02  6087   0.190E+00    0.857E-01
DAV:  11    -0.221020219222E+03    0.49385E-02   -0.19047E-02  5943   0.840E-01    0.157E+00
DAV:  12    -0.221006204615E+03    0.14015E-01   -0.97512E-03  6429   0.627E-01    0.228E+00
DAV:  13    -0.221004874256E+03    0.13304E-02   -0.30278E-03  6015   0.314E-01    0.112E+00
DAV:  14    -0.220992078470E+03    0.12796E-01   -0.31248E-02  6393   0.140E+00    0.555E-01
DAV:  15    -0.220991471815E+03    0.60666E-03   -0.38243E-03  5943   0.380E-01    0.490E-01
DAV:  16    -0.220990107872E+03    0.13639E-02   -0.18386E-03  6186   0.352E-01    0.582E-02
DAV:  17    -0.220989953174E+03    0.15470E-03   -0.16400E-03  6042   0.314E-01    0.402E-01
DAV:  18    -0.220989914289E+03    0.38885E-04   -0.38070E-04  6087   0.112E-01    0.304E-01
DAV:  19    -0.220989876096E+03    0.38193E-04   -0.11133E-04  5106   0.677E-02    0.224E-01
DAV:  20    -0.220989872509E+03    0.35867E-05   -0.18363E-05  3765   0.367E-02
   1 F= -.22098987E+03 E0= -.22098987E+03  d E =-.679707E-20
```

Its density was then held while many empty bands were found on other meshes. ε₂ is the sum of the squared dipoles of all the vertical transitions at each energy, integrated by tetrahedra, and ε₁ follows from it by the Kramers–Kronig relation. This treats electrons and holes as independent, so it has no excitons, no local fields and no transitions that need a phonon. These are the optical run's main settings.

```
ENCUT = 600
NBANDS = 207
ISMEAR = -5
SIGMA = 0.03
METAGGA = R2SCAN
LUSE_VDW = True
BPARAM = 11.95
CPARAM = 0.0093
ICHARG = 11
LOPTICS = True
OMEGAMAX = 120
NEDOS = 12001
CSHIFT = 1e-06
```

#### Convergence

On the 5×3×1 mesh VASP's real part begins with the static tensor:

```
  frequency dependent      REAL DIELECTRIC FUNCTION (independent particle, no local field effects) density-density
     E(ev)        X           Y           Z          XY          YZ          ZX
    0.000000    2.195051    3.354221    2.705648   -0.001780    0.687045   -0.000754
```

On the 7×4×2 mesh VASP's real part begins with the static tensor:

```
  frequency dependent      REAL DIELECTRIC FUNCTION (independent particle, no local field effects) density-density
     E(ev)        X           Y           Z          XY          YZ          ZX
    0.000000    2.202011    3.348207    2.699170   -0.000392    0.677575   -0.000333
```

| Mesh | Distinct points | Bands | Complete to (eV) | Least direct gap (eV) | ε₁(0) along x | Along y | Along z | Mean |
| --- | --- | --- | --- | --- | --- | --- | --- | --- |
| 5×3×1 | 8 | 210 | 25.52 | 1.750 | 2.195 | 3.354 | 2.706 | 2.752 |
| 7×4×2 | 30 | 220 | 26.54 | 1.750 | 2.202 | 3.348 | 2.699 | 2.750 |

A run is complete up to its top band's lowest level, measured from the valence top. VASP rounds the number of bands up to suit its processors, so two meshes can have unlike numbers. The finer mesh is the one used from here on. As a check, the static limit was also summed directly from the dipoles at the mesh's points, as ε = 1 + (8π e²/V) Σ w r²/ΔE, where r² is the squared dipole as a mean over x, y and z, with e² = 14.400 eV Å, V = 427.07 Å³ and w each point's weight with its spins. That gives 2.750, against 2.750 from VASP. Up to 23 eV, where both runs are complete, this sum is 2.672 on the coarser mesh and 2.673 on the finer. The table shows how this sum and the oscillator strengths build up with the transitions' energy.

| Up to (eV) | ε₁(0) so far | Electrons' worth of strength |
| --- | --- | --- |
| 2 | 1.003 | 0.00 |
| 3 | 1.080 | 0.15 |
| 4 | 1.089 | 0.19 |
| 5 | 1.122 | 0.40 |
| 6 | 1.431 | 3.54 |
| 7 | 1.681 | 6.67 |
| 8 | 1.715 | 7.25 |
| 9 | 1.760 | 8.27 |
| 10 | 1.830 | 10.25 |
| 12 | 1.971 | 15.63 |
| 14 | 2.198 | 27.55 |
| 16 | 2.348 | 37.95 |
| 18 | 2.460 | 47.88 |
| 20 | 2.567 | 59.81 |
| 22 | 2.649 | 70.86 |
| 24 | 2.694 | 78.26 |
| 26 | 2.720 | 83.24 |
| 28 | 2.734 | 86.39 |
| 30 | 2.743 | 88.64 |
| all | 2.750 | 91.28 |

A complete set of bands would give about the cell's 152 electrons, so 61 are missing, all in transitions above 26.54 eV. One electron's strength at the energy ΔE adds (4π e² ħ²/mV)/ΔE² = 3.23 eV²/ΔE² to the static permittivity. So the permittivity here is too low, by at most 61 × 3.23/26.54² = 0.28, and by less as far as those transitions lie higher.

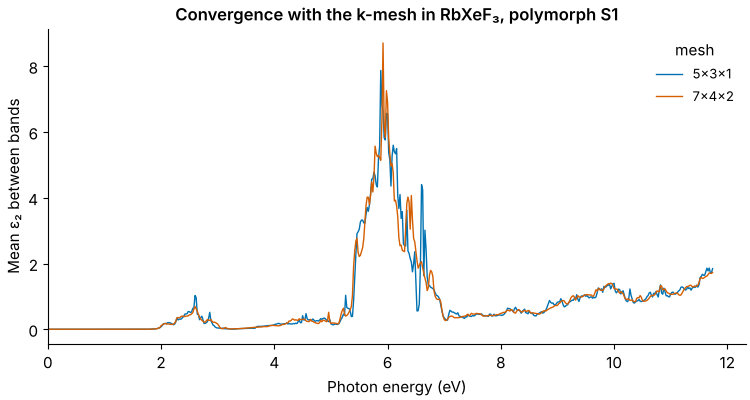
The mean ε₂ of transitions between bands on each k-mesh, as calculated, with no shift and no further smoothing.

#### The gap

The band edges were sought on the finer mesh and in a further run at the held density, at Γ and at the band edges' own points. These are VASP's levels in eV round the gap, where the edges and the least direct gap lie.

```
 k-point     2 :       0.5000    0.0000    0.5000
  band No.  band energies     occupation
     75      -0.7859      2.00000
     76      -0.7855      2.00000
     77       1.4827      0.00000
     78       1.5165      0.00000
 k-point     1 :       0.0000    0.0000    0.0000
  band No.  band energies     occupation
     75      -0.8283      2.00000
     76      -0.8224      2.00000
     77       0.9271      0.00000
     78       1.2399      0.00000
```

So r²SCAN+rVV10 has the valence top at (0.5, 0, 0.5) and the conduction bottom at Γ, and its gap is 0.9271 − (-0.7855) = 1.713 eV. The least direct gap is 1.750 eV, at Γ.

A semilocal functional tends to make gaps too narrow, so the levels were calculated again in the hybrid HSE06. A gap needs fewer k-points than a spectrum does. It was run at 500 eV on a 4×2×2 mesh, with the band edges' own points added at no weight where the mesh lacks them. r²SCAN was run first with the same settings and no rVV10, to give the starting orbitals and a gap to compare with.

```
 k-point     9 :       0.5000    0.0000    0.5000
  band No.  band energies     occupation
     75      -0.7630      2.00000
     76      -0.7625      2.00000
     77       1.4888      0.00000
     78       1.5240      0.00000
 k-point     1 :       0.0000    0.0000    0.0000
  band No.  band energies     occupation
     75      -0.8047      2.00000
     76      -0.7995      2.00000
     77       0.9425      0.00000
     78       1.2495      0.00000
```

Its gap is 0.9425 − (-0.7625) = 1.705 eV, and its least direct gap among these few points 1.742 eV. The hybrid then took these settings and cycles.

```
ENCUT = 500
NBANDS = 85
GGA = PE
LHFCALC = True
HFSCREEN = 0.20787
PRECFOCK = Fast
```

```
       N       E                     dE             d eps       ncg     rms          rms(c)
DAV:   1    -0.793239782257E+02   -0.79324E+02   -0.29362E+00  2250   0.992E+00    0.842E+00
DAV:   2    -0.793689364815E+02   -0.44958E-01   -0.28793E-01  3200   0.265E+00    0.906E+00
DAV:   3    -0.793681740491E+02    0.76243E-03   -0.13328E-02  3210   0.623E-01    0.656E+00
DAV:   4    -0.793659298841E+02    0.22442E-02   -0.28910E-03  2415   0.300E-01    0.486E+00
DAV:   5    -0.793649151592E+02    0.10147E-02   -0.88173E-04  1375   0.179E-01    0.362E+00
DAV:   6    -0.793643739838E+02    0.54118E-03   -0.41861E-04  1200   0.179E-01    0.271E+00
DAV:   7    -0.793640773433E+02    0.29664E-03   -0.36720E-04  1200   0.152E-01    0.203E+00
DAV:   8    -0.793639169197E+02    0.16042E-03   -0.26124E-04  1190   0.143E-01
   1 F= -.79363917E+02 E0= -.79363917E+02  d E =-.241765E-16
```

These are its levels at every point that was run.

```
 k-point     1 :       0.0000    0.0000    0.0000
  band No.  band energies     occupation
     75      -1.8068      2.00000
     76      -1.8033      2.00000
     77       1.3808      0.00000
     78       1.6970      0.00000
 k-point     2 :       0.2500    0.0000    0.0000
  band No.  band energies     occupation
     75      -1.9476      2.00000
     76      -1.9330      2.00000
     77       1.6935      0.00000
     78       1.8006      0.00000
 k-point     3 :       0.5000    0.0000    0.0000
  band No.  band energies     occupation
     75      -1.7532      2.00000
     76      -1.7530      2.00000
     77       1.9606      0.00000
     78       1.9836      0.00000
 k-point     4 :       0.0000    0.5000    0.0000
  band No.  band energies     occupation
     75      -1.9634      2.00000
     76      -1.9200      2.00000
     77       1.5421      0.00000
     78       1.6750      0.00000
 k-point     5 :       0.2500    0.5000    0.0000
  band No.  band energies     occupation
     75      -1.8079      2.00000
     76      -1.7941      2.00000
     77       1.7841      0.00000
     78       1.8927      0.00000
 k-point     6 :       0.5000    0.5000    0.0000
  band No.  band energies     occupation
     75      -1.9432      2.00000
     76      -1.9407      2.00000
     77       2.0674      0.00000
     78       2.1065      0.00000
 k-point     7 :       0.0000    0.0000    0.5000
  band No.  band energies     occupation
     75      -1.8068      2.00000
     76      -1.8033      2.00000
     77       1.3910      0.00000
     78       1.6855      0.00000
 k-point     8 :       0.2500    0.0000    0.5000
  band No.  band energies     occupation
     75      -1.9499      2.00000
     76      -1.9309      2.00000
     77       1.6988      0.00000
     78       1.7943      0.00000
 k-point     9 :       0.5000    0.0000    0.5000
  band No.  band energies     occupation
     75      -1.7533      2.00000
     76      -1.7529      2.00000
     77       1.9606      0.00000
     78       1.9836      0.00000
 k-point    10 :       0.0000    0.5000    0.5000
  band No.  band energies     occupation
     75      -1.9631      2.00000
     76      -1.9331      2.00000
     77       1.5435      0.00000
     78       1.6692      0.00000
 k-point    11 :       0.2500    0.5000    0.5000
  band No.  band energies     occupation
     75      -1.8080      2.00000
     76      -1.7941      2.00000
     77       1.7865      0.00000
     78       1.8924      0.00000
 k-point    12 :       0.5000    0.5000    0.5000
  band No.  band energies     occupation
     75      -1.9426      2.00000
     76      -1.9414      2.00000
     77       2.0674      0.00000
     78       2.1065      0.00000
```

The valence top lies at (0.5, 0, 0.5) and the conduction bottom at Γ, so the gap is 1.3808 − (-1.7529) = 3.134 eV. Among these points the least direct gap is 3.184 eV, at Γ. At the same settings the hybrid thus changes the gap by +1.429 eV. Those settings, with no rVV10, a lower cutoff and fewer points, take the gap from r²SCAN+rVV10's 1.713 to 1.705 eV, which no error bar here covers. Against the gap of the spectrum's own bands, HSE06's lies 3.1337 − 1.7126 = 1.4211 eV higher. Moving all their empty levels up by that puts their least direct gap at 1.750 + 1.421 = 3.17 eV.

For an error bar both were run again on a 3×2×1 mesh. First r²SCAN, then HSE06:

```
 k-point     5 :       0.5000    0.0000    0.5000
  band No.  band energies     occupation
     75      -0.7636      2.00000
     76      -0.7631      2.00000
     77       1.4910      0.00000
     78       1.5258      0.00000
 k-point     1 :       0.0000    0.0000    0.0000
  band No.  band energies     occupation
     75      -0.8053      2.00000
     76      -0.8002      2.00000
     77       0.9444      0.00000
     78       1.2514      0.00000
```

```
 k-point     5 :       0.5000    0.0000    0.5000
  band No.  band energies     occupation
     75      -1.7544      2.00000
     76      -1.7540      2.00000
     77       1.9623      0.00000
     78       1.9852      0.00000
 k-point     1 :       0.0000    0.0000    0.0000
  band No.  band energies     occupation
     75      -1.8090      2.00000
     76      -1.8048      2.00000
     77       1.3826      0.00000
     78       1.6986      0.00000
```

Here the gaps are 0.9444 − (-0.7631) = 1.708 eV and 1.3826 − (-1.7540) = 3.137 eV, so the hybrid's change is +1.429 eV. HSE06's gaps on the two meshes differ by |3.1337 − 3.1366| = 0.0029 eV.

Heavy atoms' orbitals make up part of the band edges, so r²SCAN was also run with spinors and spin–orbit coupling, self-consistently on a 3×2×1 mesh with the band edges' own points added. These are the edges without the coupling, and then with it, where each level holds one electron.

```
 k-point     5 :       0.5000    0.0000    0.5000
  band No.  band energies     occupation
     75      -1.2305      2.00000
     76      -1.2301      2.00000
     77       1.0219      0.00000
     78       1.0568      0.00000
 k-point     1 :       0.0000    0.0000    0.0000
  band No.  band energies     occupation
     75      -1.2708      2.00000
     76      -1.2657      2.00000
     77       0.4753      0.00000
     78       0.7824      0.00000
```

```
 k-point     5 :       0.5000    0.0000    0.5000
  band No.  band energies     occupation
    149      -1.2263      1.00000
    150      -1.2263      1.00000
    151      -1.2258      1.00000
    152      -1.2258      1.00000
    153       1.0554      0.00000
    154       1.0554      0.00000
    155       1.0935      0.00000
    156       1.0935      0.00000
 k-point     1 :       0.0000    0.0000    0.0000
  band No.  band energies     occupation
    149      -1.2736      1.00000
    150      -1.2736      1.00000
    151      -1.2335      1.00000
    152      -1.2335      1.00000
    153       0.5287      0.00000
    154       0.5287      0.00000
    155       0.8302      0.00000
    156       0.8302      0.00000
```

The gap goes from 0.4753 − (-1.2301) = 1.705 eV to 0.5287 − (-1.2258) = 1.754 eV, a change of +0.049 eV. Added to HSE06's gap, that gives 3.18 eV. The spectrum below leaves the coupling out.

#### Which transitions are allowed

A transition's oscillator strength along an axis is f = ΔE |r|² / (ħ²/2m), with r the dipole between its two states, read from VASP's file WAVEDER. It is added up over degenerate levels, for one spin. ħ²/2m is 3.810 eV Å². Here and below, physical constants are CODATA's. V1 is the highest filled band and C1 the lowest empty one. Here a transition counts as allowed if f reaches 0.05 along some axis, as forbidden if it stays under 0.001, and as weak in between. These are the lowest at the points of the further run, among those from at most the 11 highest filled bands to at most the 7 lowest empty ones, with r²SCAN+rVV10's own energies.

At Γ:

| ΔE (eV) | From | To | r² along x, y, z (Å²) | f along x | f along y | f along z | Kind |
| --- | --- | --- | --- | --- | --- | --- | --- |
| 1.750 | V1 (F p 95%) | C1 (Xe p 48% and F p 42%) | 0.0000, 0.0074, 0.0003 | 0.0000 | 0.0034 | 0.0001 | weak |
| 1.755 | V2 (F p 95%) | C1 (Xe p 48% and F p 42%) | 0.0000, 0.0000, 0.0000 | 0.0000 | 0.0000 | 0.0000 | forbidden |
| 1.787 | V3 (F p 96%) | C1 (Xe p 48% and F p 42%) | 0.0000, 0.0000, 0.0000 | 0.0000 | 0.0000 | 0.0000 | forbidden |
| 1.790 | V4 (F p 97%) | C1 (Xe p 48% and F p 42%) | 0.0000, 0.0000, 0.0000 | 0.0000 | 0.0000 | 0.0000 | forbidden |
| 1.897 | V5 (F p 93%) | C1 (Xe p 48% and F p 42%) | 0.0000, 0.0003, 0.0233 | 0.0000 | 0.0001 | 0.0116 | weak |
| 1.934 | V6 (F p 96%) | C1 (Xe p 48% and F p 42%) | 0.0000, 0.0000, 0.0000 | 0.0000 | 0.0000 | 0.0000 | forbidden |
| 1.987 | V7 (F p 96%) | C1 (Xe p 48% and F p 42%) | 0.0000, 0.0307, 0.0867 | 0.0000 | 0.0160 | 0.0452 | weak |
| 2.008 | V8 (F p 94%) | C1 (Xe p 48% and F p 42%) | 0.0000, 0.0000, 0.0000 | 0.0000 | 0.0000 | 0.0000 | forbidden |
| 2.062 | V1 (F p 95%) | C2 (Xe p 51% and F p 40%) | 0.0000, 0.0000, 0.0000 | 0.0000 | 0.0000 | 0.0000 | forbidden |
| 2.068 | V2 (F p 95%) | C2 (Xe p 51% and F p 40%) | 0.0000, 0.0000, 0.0000 | 0.0000 | 0.0000 | 0.0000 | forbidden |
| 2.099 | V3 (F p 96%) | C2 (Xe p 51% and F p 40%) | 0.0000, 0.0045, 0.0002 | 0.0000 | 0.0025 | 0.0001 | weak |
| 2.102 | V9 (F p 97%) | C1 (Xe p 48% and F p 42%) | 0.0001, 0.0000, 0.0000 | 0.0000 | 0.0000 | 0.0000 | forbidden |

At (0.5, 0, 0.5):

| ΔE (eV) | From | To | r² along x, y, z (Å²) | f along x | f along y | f along z | Kind |
| --- | --- | --- | --- | --- | --- | --- | --- |
| 2.268 | V1+2 (F p 92%) | C1 (Xe p 55% and F p 36%) | 0.0002, 0.0000, 0.0000 | 0.0001 | 0.0000 | 0.0000 | forbidden |
| 2.302 | V1+2 (F p 92%) | C2 (Xe p 54% and F p 37%) | 0.0001, 0.0018, 0.0086 | 0.0000 | 0.0011 | 0.0052 | weak |
| 2.311 | V3+4 (F p 93%) | C1 (Xe p 55% and F p 36%) | 0.0002, 0.0001, 0.0001 | 0.0001 | 0.0001 | 0.0001 | forbidden |
| 2.344 | V3+4 (F p 93%) | C2 (Xe p 54% and F p 37%) | 0.0003, 0.0004, 0.0024 | 0.0002 | 0.0003 | 0.0015 | weak |
| 2.467 | V5+6 (F p 96%) | C1 (Xe p 55% and F p 36%) | 0.0069, 0.0005, 0.0050 | 0.0045 | 0.0003 | 0.0032 | weak |
| 2.501 | V5+6 (F p 96%) | C2 (Xe p 54% and F p 37%) | 0.0004, 0.0135, 0.0001 | 0.0003 | 0.0088 | 0.0000 | weak |
| 2.512 | V1+2 (F p 92%) | C3 (Xe p 51% and F p 41%) | 0.0004, 0.0000, 0.0000 | 0.0003 | 0.0000 | 0.0000 | forbidden |
| 2.520 | V7 (F p 94%) | C1 (Xe p 55% and F p 36%) | 0.0000, 0.0000, 0.0000 | 0.0000 | 0.0000 | 0.0000 | forbidden |
| 2.529 | V1+2 (F p 92%) | C4 (Xe p 52% and F p 41%) | 0.0000, 0.0007, 0.0045 | 0.0000 | 0.0005 | 0.0030 | weak |
| 2.531 | V8 (F p 95%) | C1 (Xe p 55% and F p 36%) | 0.0001, 0.0017, 0.0107 | 0.0001 | 0.0011 | 0.0071 | weak |
| 2.553 | V7 (F p 94%) | C2 (Xe p 54% and F p 37%) | 0.0001, 0.0060, 0.0991 | 0.0000 | 0.0040 | 0.0664 | allowed |
| 2.554 | V3+4 (F p 93%) | C3 (Xe p 51% and F p 41%) | 0.0002, 0.0001, 0.0004 | 0.0002 | 0.0001 | 0.0003 | forbidden |

The lowest transition, at Γ, goes from F p 95% to Xe p 48% and F p 42%. It is weak, with f = 0.003 along y. The lowest allowed one at the points listed lies 0.803 eV higher, at (0.5, 0, 0.5).

#### The spectrum

These are rows of VASP's imaginary part, every 0.1 eV and then every 0.5, on the 7×4×2 mesh, from just under the gap, before any shift.

```
  frequency dependent IMAGINARY DIELECTRIC FUNCTION (independent particle, no local field effects) density-density
     E(ev)      X         Y         Z        XY        YZ        ZX
    1.500000    0.000000    0.000000    0.000000    0.000000    0.000000    0.000000
    1.600000    0.000000    0.000000    0.000000    0.000000    0.000000    0.000000
    1.700000    0.000000    0.000000    0.000000    0.000000    0.000000    0.000000
    1.800000    0.000197    0.004538    0.001016   -0.000096   -0.000460   -0.000077
    1.900000    0.002591    0.019401    0.013822   -0.000272    0.003005    0.000251
    2.000000    0.010997    0.111404    0.233866    0.000000   -0.028405   -0.000980
    2.100000    0.020791    0.119952    0.320551   -0.000900   -0.034997   -0.000709
    2.200000    0.032136    0.117074    0.290854   -0.000429    0.006001   -0.000536
    2.300000    0.054913    0.203368    0.812816    0.002066    0.107232   -0.000857
    2.400000    0.086174    0.228353    0.873001    0.001772    0.073943    0.001435
    2.500000    0.101912    0.300923    0.926875    0.002309    0.210577   -0.001705
    2.600000    0.055892    0.435905    1.708379    0.000264    0.518166    0.005853
    2.700000    0.045036    0.197353    0.669913    0.001520    0.142069   -0.003495
    2.800000    0.056960    0.163840    0.587493    0.000863    0.123072    0.001539
    2.900000    0.012783    0.100961    0.607951    0.000627    0.164678    0.000121
    3.000000    0.006580    0.070915    0.418210    0.000589    0.106391    0.000323
    3.100000    0.001029    0.010534    0.034589    0.000201    0.012391   -0.000035
    3.200000    0.006518    0.009185    0.022936   -0.000044    0.008005    0.000273
    3.300000    0.017017    0.017807    0.001643   -0.000114    0.004178    0.000170
    3.400000    0.029784    0.028756    0.002372    0.000957    0.006431    0.000320
    3.500000    0.036203    0.057855    0.003613    0.000952    0.010241   -0.000044
    3.600000    0.033745    0.113558    0.004625    0.000164    0.015622   -0.000496
    3.700000    0.030221    0.156171    0.007816   -0.001138    0.022477   -0.000691
    3.800000    0.058480    0.160808    0.013885   -0.000002    0.026534    0.000640
    3.900000    0.038070    0.202830    0.036938   -0.000063    0.055363    0.000289
    4.000000    0.033540    0.256131    0.054250   -0.001007    0.075447   -0.000289
    4.100000    0.030194    0.245575    0.063631   -0.000368    0.081249    0.000247
    4.200000    0.060739    0.354029    0.097589   -0.002885    0.126569   -0.001444
    4.300000    0.113813    0.575885    0.125042   -0.000186    0.211407    0.000758
    4.400000    0.066130    0.603329    0.150214   -0.003654    0.237456   -0.001761
    4.500000    0.082403    0.644717    0.180596    0.004611    0.273554   -0.002307
    4.600000    0.058423    0.517016    0.129309   -0.004248    0.215749    0.000615
    4.700000    0.028994    0.492140    0.128061   -0.001434    0.225630   -0.000664
    4.800000    0.022157    0.415702    0.118826    0.002310    0.199182    0.001008
    4.900000    0.013976    0.568054    0.176284    0.001290    0.283533    0.000706
    5.000000    0.005354    0.382143    0.145173   -0.002602    0.219644   -0.001283
    5.100000    0.004264    0.369279    0.150527   -0.000800    0.223797   -0.000466
    5.200000    0.466844    1.012883    0.239010    0.033786   -0.080524   -0.011550
    5.300000    0.381180    0.718257    0.230308   -0.008732    0.077754    0.001239
    5.400000    0.275222    4.158103    1.551818   -0.082527    2.209254   -0.014992
    5.500000    0.256596    4.707716    1.672521   -0.002185    2.509752    0.008866
    5.600000    0.397340    7.372580    2.079349    0.003759    3.450465    0.006029
    5.700000    0.274237    8.712581    2.381064    0.003028    4.244461   -0.001726
    5.800000    0.532409   11.363869    3.679775    0.007483    5.865230    0.016371
    5.900000    0.377303   11.193730    4.111177   -0.049771    6.407273   -0.028015
    6.000000    0.208465   12.401710    5.479560   -0.067149    8.013634   -0.044926
    6.100000    0.127948   10.581946    3.935994    0.015537    6.308311    0.005277
    6.200000    0.095379    6.128073    2.132470    0.006258    3.528957    0.004598
    6.300000    0.044659    5.298394    1.567628   -0.002749    2.820370   -0.002112
    6.400000    0.046664    6.755100    2.314732   -0.022662    3.915351   -0.012298
    6.500000    0.045625    5.248516    1.820474    0.004357    3.056528   -0.002649
    6.600000    0.048881    4.394153    1.561530   -0.011933    2.582660   -0.006097
    6.700000    0.084740    2.517345    0.881106   -0.038300    1.448629   -0.019537
    6.800000    0.148983    3.645785    1.253275    0.043447    2.053596    0.032680
    6.900000    0.212256    1.866883    0.651283    0.001319    0.952106    0.004512
    7.000000    0.226422    0.410758    0.250605    0.002495    0.094928   -0.000329
    7.100000    0.287119    0.481398    0.400940    0.015305    0.172375    0.004993
    7.200000    0.270056    0.373855    0.405164    0.004927    0.107265    0.001250
    7.300000    0.287505    0.375259    0.458248    0.004031    0.100031    0.001142
    7.400000    0.328666    0.439755    0.539087   -0.001676    0.154852   -0.000064
    7.500000    0.340278    0.404889    0.654276   -0.004759    0.176375   -0.005049
    7.600000    0.336198    0.393421    0.687381    0.001466    0.180592   -0.000047
    7.700000    0.307170    0.326959    0.566876    0.000099    0.087284   -0.001093
    7.800000    0.309964    0.362224    0.590967    0.001206    0.070715    0.000489
    7.900000    0.320836    0.333174    0.630373    0.005899    0.016214   -0.000455
    8.000000    0.363219    0.359645    0.731786   -0.003400    0.008426   -0.000916
    8.100000    0.465550    0.439612    0.782758   -0.002358   -0.025836   -0.010938
    8.200000    0.399749    0.319028    0.997492    0.002956   -0.016143   -0.012477
    8.300000    0.536915    0.363592    0.855235    0.004073   -0.032999    0.005666
    8.400000    0.621516    0.297927    0.740548   -0.004108   -0.067582    0.006605
    8.500000    0.659785    0.303392    0.747376    0.011316   -0.031816   -0.007887
    8.600000    0.680883    0.300524    0.471366   -0.002812    0.009236   -0.005275
    8.700000    0.715013    0.309199    0.403846   -0.007836    0.017998   -0.003953
    8.800000    0.854552    0.342320    0.475705   -0.002800    0.027137   -0.002815
    8.900000    0.994221    0.394151    0.594675   -0.004393    0.042967    0.005514
    9.000000    1.164654    0.471877    0.510242    0.016765   -0.033543    0.018307
    9.100000    1.198016    0.525233    0.897900    0.008336   -0.026902    0.023217
    9.200000    1.225289    0.522669    0.752443    0.024662   -0.169359    0.009109
    9.300000    1.286279    0.585502    1.092765    0.008823   -0.256132    0.003119
    9.400000    1.479368    0.529654    0.875911   -0.003328   -0.183785   -0.013712
    9.500000    1.554613    0.708270    0.879560   -0.034657   -0.139390    0.004961
    9.600000    1.520749    0.608174    1.007470    0.016934   -0.157653   -0.000521
    9.700000    1.564428    0.632410    1.246393   -0.001609   -0.311615    0.017972
    9.800000    1.715206    0.507892    1.292921   -0.012634   -0.278835   -0.029621
    9.900000    1.699905    0.689571    1.803173    0.007658   -0.557706    0.007463
   10.000000    1.613705    0.609337    1.440639    0.033339   -0.376373   -0.010287
   10.100000    1.351730    0.552170    1.387274   -0.006760   -0.383739    0.011496
   10.200000    1.176978    0.541635    1.064709   -0.014425   -0.256951   -0.001044
   10.300000    1.255458    0.499033    0.885944   -0.018667   -0.205407    0.006971
   10.400000    1.241229    0.542655    1.052656    0.002209   -0.198488    0.011813
   10.500000    1.137957    0.522940    0.963565    0.011912   -0.073166   -0.009210
   10.600000    1.222586    0.639289    0.858227   -0.010331   -0.134758    0.005490
   10.700000    1.216688    0.811054    1.057040   -0.010691   -0.200533    0.009213
   10.800000    1.388486    0.733361    1.200270    0.018964   -0.044884   -0.018525
   10.900000    1.423311    0.879531    1.404243    0.033354   -0.084431   -0.024155
   11.000000    1.154667    0.686643    1.297039   -0.021410   -0.148774    0.011967
   11.100000    1.421111    0.737522    1.150080   -0.010244   -0.237118    0.005130
   11.200000    1.408352    0.750472    1.136763    0.013704   -0.214061    0.007131
   11.300000    1.749835    0.984019    1.175289   -0.015205   -0.251500   -0.024419
   11.400000    1.650044    1.026838    1.169138    0.012714   -0.266861    0.008466
   11.500000    1.679006    1.187280    1.274259    0.015077   -0.254109   -0.007516
   11.600000    1.878749    1.410994    1.442147   -0.028814   -0.375302    0.015625
   11.700000    2.112864    1.565577    1.451232   -0.051892   -0.336733    0.002906
   12.000000    1.936510    1.810517    1.745401   -0.020986   -0.186904    0.004700
   12.500000    2.762226    3.041286    1.623453    0.031840    0.187911   -0.026753
   13.000000    2.576835    2.862641    2.120917   -0.043522   -0.259289    0.005442
   13.500000    2.118977    2.434974    2.752473   -0.047682   -0.219935    0.029482
   14.000000    1.787254    2.537734    2.130730    0.023464    0.133263    0.010240
   14.500000    1.357881    2.506575    1.657497   -0.017466    0.565266    0.001622
   15.000000    1.261130    2.196455    1.750872   -0.017213    0.567681    0.009190
   15.500000    1.467059    1.820608    2.267268    0.030162    0.170417    0.007452
   16.000000    1.688707    1.526706    1.698254   -0.008470   -0.057693    0.001785
   16.500000    1.750125    1.392048    1.827443   -0.017402   -0.284082   -0.002535
   17.000000    2.059451    1.289563    1.662121   -0.011919   -0.144023   -0.011563
   17.500000    1.141806    1.057231    1.299421   -0.019443   -0.083357   -0.004752
   18.000000    1.327041    1.497283    1.496600    0.044588   -0.028301   -0.004159
   18.500000    1.530347    1.225802    1.559821   -0.008575   -0.187174    0.002774
   19.000000    1.818161    1.452008    1.909119   -0.015451   -0.083553    0.001620
   19.500000    1.987890    1.455135    1.777926   -0.005915   -0.149462    0.015871
   20.000000    1.580148    1.252949    1.404202    0.001684   -0.195081   -0.002196
   20.500000    1.465223    1.111044    1.530568    0.034408   -0.227983   -0.014390
   21.000000    1.319557    1.072205    1.273673    0.005419   -0.049465    0.011042
   21.500000    1.276123    1.314349    1.218097    0.011352   -0.038285    0.012525
   22.000000    1.294654    1.034136    0.953220   -0.000787   -0.027221    0.002546
   22.500000    0.937645    0.799602    0.793383   -0.004234   -0.087432    0.008028
   23.000000    0.929318    0.886805    0.801358    0.005752   -0.034804   -0.018329
   23.500000    0.819905    0.698595    0.735268    0.003102    0.030777    0.007182
```

Every transition under 30 eV was moved up by the 1.421 eV that brings the gap to HSE06's, with its dipole kept, and ε₁ was found again. That takes the mean static permittivity from 2.75 to 2.50, with principal values from 2.08 to 3.32.

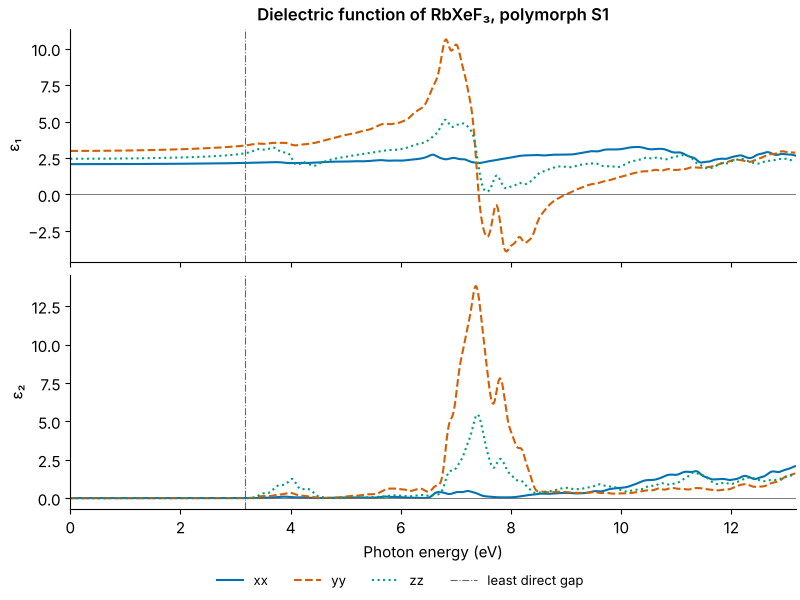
The real (top) and imaginary (bottom) diagonal parts of the dielectric tensor from independent transitions in r²SCAN+rVV10, moved up by 1.42 eV to HSE06's gap, smoothed by 0.05 eV.

The table gives the tensor that results, in the axes above, each value as a mean over 0.02 eV. The complex index is n + ik = √ε, the absorption coefficient is α = 4πk/λ, and the reflectance face on is |(√ε − 1)/(√ε + 1)|². In the table n, k and α are those of the mean of the tensor's diagonal, and R is the mean over its three principal polarisations.

| Energy (eV) | ε₁ xx | ε₁ yy | ε₁ zz | ε₁ xy | ε₁ xz | ε₁ yz | ε₂ xx | ε₂ yy | ε₂ zz | ε₂ xy | ε₂ xz | ε₂ yz | n | k | α (1/µm) | R (%) |
| --- | --- | --- | --- | --- | --- | --- | --- | --- | --- | --- | --- | --- | --- | --- | --- | --- |
| 0.0 | 2.08 | 2.98 | 2.45 | 0.00 | 0.00 | 0.54 | 0.00 | 0.00 | 0.00 | 0.00 | 0.00 | 0.00 | 1.582 | 0.000 | 0.00 | 5.1 |
| 0.5 | 2.08 | 2.99 | 2.45 | 0.00 | 0.00 | 0.54 | 0.00 | 0.00 | 0.00 | 0.00 | 0.00 | 0.00 | 1.584 | 0.000 | 0.00 | 5.1 |
| 1.0 | 2.09 | 3.01 | 2.47 | 0.00 | 0.00 | 0.55 | 0.00 | 0.00 | 0.00 | 0.00 | 0.00 | 0.00 | 1.588 | 0.000 | 0.00 | 5.1 |
| 1.5 | 2.09 | 3.05 | 2.49 | 0.00 | 0.00 | 0.56 | 0.00 | 0.00 | 0.00 | 0.00 | 0.00 | 0.00 | 1.595 | 0.000 | 0.00 | 5.2 |
| 2.0 | 2.11 | 3.10 | 2.54 | 0.00 | 0.00 | 0.59 | 0.00 | 0.00 | 0.00 | 0.00 | 0.00 | 0.00 | 1.606 | 0.000 | 0.00 | 5.4 |
| 2.2 | 2.11 | 3.13 | 2.56 | 0.00 | 0.00 | 0.60 | 0.00 | 0.00 | 0.00 | 0.00 | 0.00 | 0.00 | 1.612 | 0.000 | 0.00 | 5.4 |
| 2.3 | 2.12 | 3.14 | 2.57 | 0.00 | 0.00 | 0.61 | 0.00 | 0.00 | 0.00 | 0.00 | 0.00 | 0.00 | 1.616 | 0.000 | 0.00 | 5.5 |
| 2.4 | 2.12 | 3.16 | 2.59 | 0.00 | 0.00 | 0.61 | 0.00 | 0.00 | 0.00 | 0.00 | 0.00 | 0.00 | 1.619 | 0.000 | 0.00 | 5.5 |
| 2.5 | 2.12 | 3.18 | 2.60 | 0.00 | 0.00 | 0.62 | 0.00 | 0.00 | 0.00 | 0.00 | 0.00 | 0.00 | 1.623 | 0.000 | 0.00 | 5.6 |
| 2.6 | 2.13 | 3.20 | 2.62 | 0.00 | 0.00 | 0.63 | 0.00 | 0.00 | 0.00 | 0.00 | 0.00 | 0.00 | 1.627 | 0.000 | 0.00 | 5.6 |
| 2.7 | 2.13 | 3.22 | 2.64 | 0.00 | 0.00 | 0.64 | 0.00 | 0.00 | 0.00 | 0.00 | 0.00 | 0.00 | 1.632 | 0.000 | 0.00 | 5.7 |
| 2.8 | 2.14 | 3.24 | 2.67 | 0.00 | 0.00 | 0.65 | 0.00 | 0.00 | 0.00 | 0.00 | 0.00 | 0.00 | 1.638 | 0.000 | 0.00 | 5.8 |
| 2.9 | 2.14 | 3.26 | 2.70 | 0.00 | 0.00 | 0.66 | 0.00 | 0.00 | 0.00 | 0.00 | 0.00 | 0.00 | 1.644 | 0.000 | 0.00 | 5.9 |
| 3.0 | 2.15 | 3.29 | 2.73 | 0.00 | 0.00 | 0.67 | 0.00 | 0.00 | 0.00 | 0.00 | 0.00 | 0.00 | 1.651 | 0.000 | 0.00 | 6.0 |
| 3.1 | 2.16 | 3.33 | 2.78 | 0.00 | 0.00 | 0.69 | 0.00 | 0.00 | 0.00 | 0.00 | 0.00 | 0.00 | 1.660 | 0.000 | 0.00 | 6.1 |
| 3.2 | 2.16 | 3.37 | 2.84 | 0.00 | 0.00 | 0.70 | 0.00 | 0.00 | 0.00 | 0.00 | 0.00 | 0.00 | 1.671 | 0.000 | 0.01 | 6.2 |
| 3.3 | 2.18 | 3.43 | 2.94 | 0.00 | 0.00 | 0.72 | 0.00 | 0.02 | 0.01 | 0.00 | 0.00 | 0.00 | 1.687 | 0.003 | 0.09 | 6.4 |
| 3.4 | 2.19 | 3.51 | 3.15 | 0.00 | 0.00 | 0.71 | 0.01 | 0.08 | 0.07 | 0.00 | 0.00 | 0.02 | 1.717 | 0.015 | 0.53 | 6.9 |
| 3.5 | 2.20 | 3.45 | 3.05 | 0.00 | 0.00 | 0.78 | 0.02 | 0.15 | 0.36 | 0.00 | 0.00 | -0.04 | 1.704 | 0.052 | 1.84 | 6.7 |
| 3.6 | 2.21 | 3.49 | 3.07 | 0.00 | 0.00 | 0.84 | 0.03 | 0.11 | 0.31 | 0.00 | 0.00 | 0.01 | 1.711 | 0.044 | 1.59 | 6.8 |
| 3.7 | 2.22 | 3.55 | 3.31 | 0.00 | 0.00 | 0.86 | 0.05 | 0.20 | 0.76 | 0.00 | 0.00 | 0.13 | 1.743 | 0.097 | 3.63 | 7.3 |
| 3.8 | 2.21 | 3.53 | 2.95 | 0.00 | 0.00 | 0.86 | 0.08 | 0.23 | 0.88 | 0.00 | 0.00 | 0.07 | 1.706 | 0.117 | 4.50 | 6.9 |
| 3.9 | 2.17 | 3.55 | 2.88 | 0.00 | 0.00 | 0.96 | 0.11 | 0.27 | 0.84 | 0.00 | 0.00 | 0.15 | 1.697 | 0.119 | 4.72 | 6.8 |
| 4.0 | 2.15 | 3.45 | 2.89 | 0.00 | 0.00 | 0.87 | 0.05 | 0.38 | 1.38 | 0.00 | 0.00 | 0.43 | 1.692 | 0.179 | 7.24 | 7.0 |
| 4.1 | 2.16 | 3.36 | 1.87 | 0.00 | 0.00 | 0.58 | 0.05 | 0.22 | 0.88 | 0.00 | 0.00 | 0.20 | 1.573 | 0.121 | 5.03 | 5.4 |
| 4.2 | 2.17 | 3.45 | 2.24 | 0.00 | 0.00 | 0.75 | 0.05 | 0.14 | 0.45 | 0.00 | 0.00 | 0.09 | 1.620 | 0.066 | 2.82 | 5.6 |
| 4.3 | 2.15 | 3.45 | 2.13 | 0.00 | 0.00 | 0.74 | 0.02 | 0.11 | 0.75 | 0.00 | 0.00 | 0.18 | 1.608 | 0.092 | 4.00 | 5.6 |
| 4.4 | 2.18 | 3.51 | 1.95 | 0.00 | 0.00 | 0.68 | 0.01 | 0.08 | 0.46 | 0.00 | 0.00 | 0.11 | 1.596 | 0.057 | 2.55 | 5.3 |
| 4.5 | 2.20 | 3.59 | 2.10 | 0.00 | 0.00 | 0.74 | 0.00 | 0.01 | 0.04 | 0.00 | 0.00 | 0.02 | 1.622 | 0.006 | 0.27 | 5.5 |
| 4.6 | 2.22 | 3.69 | 2.21 | 0.00 | 0.00 | 0.78 | 0.00 | 0.01 | 0.05 | 0.00 | 0.00 | 0.02 | 1.646 | 0.006 | 0.30 | 5.8 |
| 4.7 | 2.24 | 3.79 | 2.36 | 0.00 | 0.00 | 0.85 | 0.02 | 0.02 | 0.00 | 0.00 | 0.00 | 0.00 | 1.672 | 0.003 | 0.16 | 6.2 |
| 4.8 | 2.25 | 3.88 | 2.45 | 0.00 | 0.00 | 0.89 | 0.03 | 0.03 | 0.00 | 0.00 | 0.00 | 0.01 | 1.692 | 0.005 | 0.26 | 6.4 |
| 4.9 | 2.25 | 3.99 | 2.53 | 0.00 | 0.00 | 0.94 | 0.04 | 0.05 | 0.00 | 0.00 | 0.00 | 0.01 | 1.710 | 0.009 | 0.46 | 6.7 |
| 5.0 | 2.25 | 4.08 | 2.59 | 0.00 | 0.00 | 0.99 | 0.04 | 0.10 | 0.00 | 0.00 | 0.00 | 0.01 | 1.725 | 0.014 | 0.71 | 6.8 |
| 5.1 | 2.27 | 4.16 | 2.65 | 0.00 | 0.00 | 1.04 | 0.03 | 0.15 | 0.01 | 0.00 | 0.00 | 0.02 | 1.739 | 0.018 | 0.91 | 7.0 |
| 5.2 | 2.29 | 4.23 | 2.71 | 0.00 | 0.00 | 1.09 | 0.05 | 0.15 | 0.01 | 0.00 | 0.00 | 0.02 | 1.754 | 0.021 | 1.09 | 7.2 |
| 5.3 | 2.27 | 4.36 | 2.78 | 0.00 | 0.00 | 1.17 | 0.04 | 0.17 | 0.03 | 0.00 | 0.00 | 0.04 | 1.771 | 0.023 | 1.24 | 7.4 |
| 5.4 | 2.29 | 4.41 | 2.83 | 0.00 | 0.00 | 1.20 | 0.03 | 0.27 | 0.06 | 0.00 | 0.00 | 0.08 | 1.783 | 0.033 | 1.80 | 7.6 |
| 5.5 | 2.31 | 4.55 | 2.89 | 0.00 | 0.00 | 1.27 | 0.03 | 0.23 | 0.06 | 0.00 | 0.00 | 0.07 | 1.803 | 0.029 | 1.64 | 7.8 |
| 5.6 | 2.36 | 4.73 | 2.95 | 0.00 | 0.00 | 1.36 | 0.05 | 0.33 | 0.09 | 0.00 | 0.00 | 0.11 | 1.829 | 0.042 | 2.38 | 8.1 |
| 5.7 | 2.35 | 4.85 | 3.01 | 0.00 | 0.00 | 1.44 | 0.11 | 0.54 | 0.10 | 0.00 | 0.00 | 0.18 | 1.847 | 0.068 | 3.91 | 8.4 |
| 5.8 | 2.32 | 4.80 | 3.04 | 0.00 | 0.00 | 1.44 | 0.06 | 0.64 | 0.15 | 0.00 | 0.00 | 0.24 | 1.842 | 0.078 | 4.58 | 8.3 |
| 5.9 | 2.33 | 4.88 | 3.05 | 0.00 | 0.00 | 1.47 | 0.08 | 0.63 | 0.18 | 0.00 | 0.00 | 0.27 | 1.851 | 0.080 | 4.80 | 8.4 |
| 6.0 | 2.31 | 4.94 | 3.10 | 0.00 | 0.00 | 1.51 | 0.07 | 0.52 | 0.13 | 0.00 | 0.00 | 0.21 | 1.859 | 0.064 | 3.90 | 8.5 |
| 6.1 | 2.35 | 5.06 | 3.19 | 0.00 | 0.00 | 1.59 | 0.03 | 0.55 | 0.13 | 0.00 | 0.00 | 0.24 | 1.880 | 0.063 | 3.93 | 8.8 |
| 6.2 | 2.39 | 5.47 | 3.33 | 0.00 | 0.00 | 1.78 | 0.02 | 0.40 | 0.11 | 0.00 | 0.00 | 0.19 | 1.931 | 0.046 | 2.86 | 9.3 |
| 6.3 | 2.42 | 5.70 | 3.45 | 0.00 | 0.00 | 1.91 | 0.02 | 0.63 | 0.18 | 0.01 | 0.00 | 0.29 | 1.965 | 0.070 | 4.45 | 9.7 |
| 6.4 | 2.49 | 5.68 | 3.43 | 0.00 | 0.00 | 1.84 | 0.01 | 0.53 | 0.19 | 0.00 | 0.00 | 0.30 | 1.967 | 0.062 | 4.01 | 9.8 |
| 6.5 | 2.60 | 6.58 | 3.71 | 0.00 | 0.00 | 2.22 | 0.00 | 0.39 | 0.16 | 0.00 | 0.00 | 0.23 | 2.073 | 0.044 | 2.90 | 11.0 |
| 6.6 | 2.84 | 7.68 | 4.04 | 0.01 | 0.00 | 2.51 | 0.36 | 0.80 | 0.21 | 0.02 | -0.01 | 0.01 | 2.205 | 0.104 | 6.93 | 12.7 |
| 6.7 | 2.52 | 8.42 | 4.42 | -0.01 | 0.00 | 3.51 | 0.38 | 0.68 | 0.20 | -0.02 | 0.00 | 0.02 | 2.264 | 0.092 | 6.26 | 12.7 |
| 6.8 | 2.36 | 11.62 | 5.52 | -0.03 | 0.00 | 5.34 | 0.39 | 1.88 | 0.75 | -0.02 | 0.00 | 0.85 | 2.557 | 0.197 | 13.55 | 14.8 |
| 6.9 | 2.48 | 8.91 | 4.37 | -0.01 | -0.01 | 3.58 | 0.25 | 5.01 | 1.81 | 0.00 | 0.01 | 2.70 | 2.346 | 0.502 | 35.13 | 14.4 |
| 7.0 | 2.50 | 10.99 | 4.87 | 0.00 | 0.02 | 4.63 | 0.40 | 6.03 | 1.79 | 0.01 | -0.01 | 2.79 | 2.532 | 0.541 | 38.38 | 15.6 |
| 7.1 | 2.39 | 8.73 | 4.77 | 0.03 | 0.01 | 4.14 | 0.30 | 8.74 | 2.37 | 0.01 | 0.01 | 4.20 | 2.431 | 0.782 | 56.30 | 15.9 |
| 7.2 | 2.44 | 7.98 | 4.86 | 0.00 | -0.02 | 3.79 | 0.62 | 11.91 | 4.02 | -0.01 | -0.01 | 6.19 | 2.510 | 1.099 | 80.19 | 18.3 |
| 7.3 | 2.23 | 6.58 | 4.75 | -0.02 | -0.02 | 3.49 | 0.38 | 11.19 | 3.86 | -0.03 | -0.01 | 6.24 | 2.384 | 1.079 | 79.81 | 17.1 |
| 7.4 | 2.14 | 1.38 | 2.71 | 0.03 | 0.02 | 0.30 | 0.30 | 14.96 | 6.27 | -0.11 | -0.07 | 9.44 | 2.185 | 1.642 | 123.18 | 20.0 |
| 7.5 | 2.22 | -2.16 | 0.30 | 0.01 | 0.01 | -2.79 | 0.14 | 10.84 | 4.12 | 0.03 | 0.01 | 6.52 | 1.605 | 1.568 | 119.18 | 20.7 |
| 7.6 | 2.30 | -3.46 | 0.02 | 0.00 | 0.00 | -3.53 | 0.13 | 7.50 | 2.69 | 0.01 | 0.01 | 4.41 | 1.240 | 1.386 | 106.73 | 21.7 |
| 7.7 | 2.34 | -0.79 | 1.17 | -0.02 | -0.01 | -1.83 | 0.05 | 5.46 | 1.63 | 0.01 | 0.01 | 2.91 | 1.314 | 0.906 | 70.71 | 17.2 |
| 7.8 | 2.41 | -2.57 | 0.81 | -0.02 | -0.01 | -2.72 | 0.05 | 8.70 | 2.89 | -0.01 | 0.00 | 4.96 | 1.432 | 1.354 | 107.05 | 20.8 |
| 7.9 | 2.47 | -4.24 | 0.30 | 0.00 | 0.00 | -3.70 | 0.05 | 5.89 | 2.06 | 0.01 | 0.00 | 3.44 | 1.054 | 1.265 | 101.32 | 23.2 |
| 8.0 | 2.53 | -3.15 | 0.69 | 0.01 | 0.01 | -3.14 | 0.05 | 4.45 | 1.55 | -0.03 | -0.02 | 2.60 | 1.010 | 0.998 | 80.93 | 22.4 |
| 8.1 | 2.61 | -3.42 | 0.60 | -0.02 | -0.01 | -3.37 | 0.08 | 3.13 | 1.09 | -0.01 | 0.00 | 1.81 | 0.826 | 0.867 | 71.18 | 24.9 |
| 8.2 | 2.67 | -3.17 | 0.70 | 0.05 | 0.03 | -3.30 | 0.14 | 3.79 | 1.32 | 0.01 | 0.01 | 2.16 | 0.953 | 0.917 | 76.21 | 23.7 |
| 8.3 | 2.69 | -3.05 | 0.83 | 0.00 | -0.01 | -3.23 | 0.20 | 1.87 | 0.65 | 0.00 | 0.01 | 0.97 | 0.733 | 0.619 | 52.07 | 27.8 |
| 8.4 | 2.69 | -3.01 | 0.96 | 0.01 | 0.00 | -3.16 | 0.22 | 0.68 | 0.32 | 0.00 | 0.00 | 0.25 | 0.578 | 0.351 | 29.91 | 33.4 |
| 8.5 | 2.71 | -1.58 | 1.48 | 0.01 | 0.00 | -2.30 | 0.28 | 0.44 | 0.36 | 0.01 | 0.00 | 0.14 | 0.952 | 0.189 | 16.30 | 32.3 |
| 8.6 | 2.66 | -1.14 | 1.59 | 0.00 | 0.00 | -2.08 | 0.28 | 0.38 | 0.40 | 0.01 | 0.00 | 0.12 | 1.032 | 0.171 | 14.93 | 31.5 |
| 8.7 | 2.71 | -0.69 | 1.76 | 0.00 | 0.00 | -1.82 | 0.28 | 0.37 | 0.44 | 0.00 | 0.00 | 0.10 | 1.134 | 0.159 | 14.04 | 29.7 |
| 8.8 | 2.73 | -0.36 | 1.89 | 0.00 | 0.00 | -1.62 | 0.31 | 0.41 | 0.50 | 0.00 | 0.00 | 0.12 | 1.203 | 0.169 | 15.03 | 26.2 |
| 8.9 | 2.73 | -0.16 | 1.95 | 0.00 | 0.00 | -1.52 | 0.35 | 0.43 | 0.67 | 0.00 | 0.00 | 0.20 | 1.242 | 0.194 | 17.51 | 22.3 |
| 9.0 | 2.74 | 0.01 | 1.89 | 0.00 | 0.00 | -1.48 | 0.34 | 0.40 | 0.70 | 0.00 | 0.00 | 0.19 | 1.258 | 0.192 | 17.48 | 20.8 |
| 9.1 | 2.72 | 0.17 | 1.86 | 0.00 | 0.00 | -1.46 | 0.33 | 0.33 | 0.57 | 0.00 | 0.00 | 0.09 | 1.268 | 0.161 | 14.87 | 22.0 |
| 9.2 | 2.80 | 0.37 | 1.98 | 0.00 | 0.00 | -1.36 | 0.30 | 0.36 | 0.59 | 0.00 | 0.00 | 0.08 | 1.320 | 0.158 | 14.71 | 18.1 |
| 9.3 | 2.86 | 0.49 | 2.08 | 0.00 | 0.00 | -1.29 | 0.32 | 0.33 | 0.60 | 0.00 | 0.00 | 0.02 | 1.354 | 0.155 | 14.58 | 16.2 |
| 9.4 | 2.94 | 0.65 | 2.13 | 0.00 | 0.00 | -1.21 | 0.35 | 0.35 | 0.70 | -0.01 | 0.00 | 0.01 | 1.391 | 0.168 | 15.96 | 12.1 |
| 9.5 | 2.97 | 0.76 | 2.15 | -0.01 | -0.01 | -1.13 | 0.45 | 0.41 | 0.69 | 0.01 | 0.00 | -0.02 | 1.412 | 0.183 | 17.66 | 9.6 |
| 9.6 | 2.94 | 0.81 | 2.09 | 0.00 | 0.00 | -1.04 | 0.42 | 0.32 | 1.05 | 0.00 | -0.01 | -0.05 | 1.410 | 0.212 | 20.58 | 8.1 |
| 9.7 | 3.10 | 0.94 | 2.02 | 0.00 | 0.01 | -1.02 | 0.49 | 0.33 | 0.81 | 0.00 | 0.00 | -0.03 | 1.435 | 0.190 | 18.72 | 7.3 |
| 9.8 | 3.09 | 0.98 | 1.98 | 0.00 | 0.00 | -0.97 | 0.59 | 0.29 | 0.69 | -0.01 | 0.00 | -0.05 | 1.432 | 0.184 | 18.27 | 6.6 |
| 9.9 | 3.09 | 1.13 | 1.89 | 0.00 | -0.01 | -0.90 | 0.65 | 0.30 | 0.76 | 0.01 | -0.01 | -0.04 | 1.440 | 0.197 | 19.81 | 5.7 |
| 10.0 | 3.11 | 1.21 | 1.93 | -0.01 | 0.00 | -0.87 | 0.67 | 0.31 | 0.51 | 0.00 | -0.01 | 0.01 | 1.454 | 0.171 | 17.32 | 5.4 |
| 10.1 | 3.17 | 1.32 | 2.12 | 0.00 | 0.00 | -0.85 | 0.69 | 0.30 | 0.40 | -0.01 | 0.00 | 0.01 | 1.494 | 0.155 | 15.86 | 5.2 |
| 10.2 | 3.24 | 1.43 | 2.25 | 0.00 | 0.01 | -0.85 | 0.83 | 0.33 | 0.52 | 0.00 | -0.01 | 0.03 | 1.529 | 0.184 | 19.00 | 5.6 |
| 10.3 | 3.26 | 1.51 | 2.37 | 0.00 | 0.02 | -0.86 | 0.97 | 0.39 | 0.58 | 0.00 | 0.00 | 0.04 | 1.557 | 0.208 | 21.67 | 5.9 |
| 10.4 | 3.22 | 1.58 | 2.42 | 0.01 | 0.01 | -0.90 | 1.16 | 0.48 | 0.53 | 0.01 | 0.01 | -0.01 | 1.569 | 0.231 | 24.32 | 6.2 |
| 10.5 | 3.11 | 1.59 | 2.53 | 0.01 | 0.00 | -0.91 | 1.19 | 0.52 | 0.87 | -0.01 | 0.02 | -0.03 | 1.577 | 0.273 | 29.08 | 6.5 |
| 10.6 | 3.12 | 1.72 | 2.46 | 0.01 | -0.02 | -0.94 | 1.16 | 0.45 | 0.70 | 0.00 | 0.01 | -0.11 | 1.579 | 0.243 | 26.11 | 6.2 |
| 10.7 | 3.11 | 1.54 | 2.53 | -0.01 | -0.01 | -0.80 | 1.28 | 0.66 | 1.11 | 0.00 | 0.00 | -0.32 | 1.580 | 0.322 | 34.96 | 6.7 |
| 10.8 | 3.09 | 1.70 | 2.34 | -0.01 | 0.00 | -0.74 | 1.49 | 0.53 | 0.94 | 0.00 | -0.02 | -0.19 | 1.573 | 0.314 | 34.36 | 6.5 |
| 10.9 | 2.92 | 1.74 | 2.53 | -0.01 | 0.01 | -0.71 | 1.57 | 0.70 | 0.85 | -0.02 | 0.01 | -0.15 | 1.583 | 0.328 | 36.27 | 6.7 |
| 11.0 | 2.87 | 1.66 | 2.56 | 0.02 | 0.00 | -0.78 | 1.51 | 0.62 | 1.02 | 0.01 | 0.00 | -0.14 | 1.574 | 0.333 | 37.13 | 6.7 |
| 11.1 | 2.85 | 1.75 | 2.76 | 0.00 | 0.01 | -0.82 | 1.79 | 0.63 | 1.17 | 0.01 | 0.02 | -0.30 | 1.610 | 0.372 | 41.81 | 7.4 |
| 11.2 | 2.64 | 1.76 | 2.61 | 0.00 | -0.03 | -0.71 | 1.76 | 0.50 | 1.30 | 0.00 | -0.02 | -0.29 | 1.575 | 0.377 | 42.82 | 7.0 |
| 11.3 | 2.58 | 1.90 | 2.43 | 0.03 | -0.04 | -0.69 | 1.64 | 0.64 | 1.78 | -0.01 | 0.04 | -0.52 | 1.577 | 0.430 | 49.28 | 7.5 |
| 11.4 | 2.16 | 1.82 | 2.02 | 0.01 | 0.01 | -0.45 | 1.82 | 0.65 | 1.57 | 0.03 | -0.03 | -0.41 | 1.486 | 0.452 | 52.27 | 6.9 |
| 11.5 | 2.26 | 1.78 | 1.83 | -0.04 | 0.04 | -0.32 | 1.32 | 0.62 | 1.49 | 0.01 | 0.00 | -0.43 | 1.453 | 0.394 | 45.87 | 5.9 |
| 11.6 | 2.18 | 1.88 | 1.70 | -0.02 | -0.01 | -0.21 | 1.29 | 0.58 | 1.13 | -0.02 | 0.00 | -0.31 | 1.429 | 0.351 | 41.21 | 5.2 |
| 11.7 | 2.43 | 1.95 | 1.87 | 0.01 | 0.02 | -0.29 | 1.21 | 0.50 | 0.93 | -0.04 | 0.00 | -0.20 | 1.474 | 0.298 | 35.38 | 5.1 |
| 11.8 | 2.48 | 2.14 | 2.20 | 0.01 | 0.00 | -0.32 | 1.17 | 0.48 | 0.88 | 0.00 | 0.02 | -0.13 | 1.532 | 0.275 | 32.93 | 5.6 |
| 11.9 | 2.34 | 2.14 | 2.08 | 0.00 | -0.01 | -0.29 | 1.26 | 0.57 | 1.11 | 0.02 | 0.00 | -0.05 | 1.514 | 0.323 | 38.98 | 5.7 |
| 12.0 | 2.59 | 2.35 | 2.27 | -0.01 | 0.01 | -0.39 | 1.19 | 0.61 | 0.83 | -0.01 | 0.00 | -0.12 | 1.574 | 0.278 | 33.86 | 6.1 |
| 12.1 | 2.62 | 2.39 | 2.36 | 0.01 | 0.00 | -0.28 | 1.21 | 0.80 | 1.07 | -0.01 | 0.01 | -0.25 | 1.601 | 0.321 | 39.32 | 6.7 |
| 12.2 | 2.69 | 2.25 | 2.47 | 0.02 | -0.02 | -0.32 | 1.42 | 0.85 | 1.18 | 0.01 | -0.01 | -0.05 | 1.612 | 0.357 | 44.16 | 7.2 |
| 12.3 | 2.53 | 2.21 | 2.29 | 0.00 | -0.01 | -0.38 | 1.43 | 0.88 | 1.31 | 0.02 | -0.01 | -0.11 | 1.578 | 0.382 | 47.66 | 7.1 |
| 12.4 | 2.52 | 2.30 | 2.18 | -0.01 | 0.01 | -0.42 | 1.20 | 0.75 | 1.29 | -0.03 | 0.00 | -0.14 | 1.566 | 0.345 | 43.33 | 6.6 |
| 12.5 | 2.82 | 2.43 | 2.10 | 0.02 | -0.01 | -0.42 | 1.36 | 0.75 | 1.17 | -0.02 | 0.01 | -0.22 | 1.603 | 0.341 | 43.17 | 6.9 |
| 12.6 | 2.87 | 2.60 | 2.31 | 0.00 | 0.00 | -0.37 | 1.34 | 0.74 | 1.04 | 0.02 | 0.01 | -0.21 | 1.641 | 0.317 | 40.45 | 7.2 |
| 12.7 | 2.89 | 2.76 | 2.29 | 0.00 | -0.01 | -0.35 | 1.72 | 0.97 | 1.18 | -0.01 | -0.02 | -0.26 | 1.673 | 0.386 | 49.70 | 8.2 |
| 12.8 | 2.63 | 2.75 | 2.38 | 0.01 | 0.02 | -0.30 | 1.73 | 1.03 | 1.13 | 0.00 | 0.01 | -0.27 | 1.656 | 0.392 | 50.81 | 8.1 |
| 12.9 | 2.81 | 3.01 | 2.46 | 0.00 | -0.01 | -0.29 | 1.67 | 1.11 | 1.24 | 0.00 | 0.00 | -0.27 | 1.707 | 0.392 | 51.30 | 8.8 |
| 13.0 | 2.74 | 2.85 | 2.47 | -0.05 | 0.01 | -0.27 | 1.83 | 1.40 | 1.44 | 0.02 | 0.00 | -0.36 | 1.702 | 0.457 | 60.16 | 9.3 |
| 13.1 | 2.79 | 2.87 | 2.29 | -0.03 | 0.01 | -0.07 | 2.03 | 1.60 | 1.50 | -0.02 | 0.00 | -0.39 | 1.704 | 0.501 | 66.55 | 9.9 |
| 13.5 | 2.78 | 2.82 | 2.10 | 0.01 | -0.01 | -0.01 | 2.06 | 1.85 | 1.56 | 0.00 | -0.03 | -0.24 | 1.689 | 0.539 | 73.73 | 10.1 |
| 14.0 | 1.85 | 2.29 | 2.56 | -0.02 | 0.02 | -0.29 | 2.53 | 2.75 | 1.66 | 0.04 | 0.00 | 0.10 | 1.651 | 0.701 | 99.49 | 12.5 |
| 14.5 | 1.18 | 1.63 | 2.49 | -0.02 | 0.04 | -0.20 | 2.42 | 2.74 | 2.10 | 0.00 | -0.01 | -0.15 | 1.544 | 0.784 | 115.26 | 13.4 |
| 15.0 | 0.91 | 1.28 | 1.53 | 0.06 | -0.04 | 0.34 | 2.37 | 2.52 | 3.04 | 0.00 | 0.02 | -0.29 | 1.442 | 0.916 | 139.29 | 15.4 |
| 15.5 | 0.78 | 1.14 | 1.08 | -0.02 | 0.00 | 0.28 | 1.74 | 2.76 | 2.19 | 0.01 | -0.02 | 0.34 | 1.313 | 0.850 | 133.50 | 13.5 |
| 16.0 | 1.11 | 0.62 | 1.23 | 0.00 | -0.02 | -0.07 | 1.28 | 2.50 | 1.70 | -0.02 | -0.02 | 0.61 | 1.237 | 0.739 | 119.84 | 10.7 |
| 16.5 | 1.36 | 0.42 | 1.18 | 0.02 | 0.00 | -0.40 | 1.38 | 2.30 | 1.86 | -0.01 | 0.02 | 0.48 | 1.241 | 0.744 | 124.36 | 11.6 |
| 17.0 | 1.37 | 0.20 | 1.12 | -0.02 | 0.00 | -0.65 | 1.70 | 1.82 | 2.03 | -0.01 | -0.02 | 0.10 | 1.214 | 0.761 | 131.18 | 13.4 |
| 17.5 | 1.26 | 0.35 | 1.03 | -0.01 | -0.01 | -0.42 | 1.80 | 1.47 | 1.62 | 0.00 | 0.02 | -0.05 | 1.169 | 0.697 | 123.64 | 11.3 |
| 18.0 | 1.06 | 0.50 | 1.02 | 0.02 | 0.00 | -0.15 | 1.74 | 1.62 | 1.88 | 0.02 | -0.02 | -0.31 | 1.185 | 0.737 | 134.39 | 11.2 |
| 18.5 | 0.47 | 0.32 | 0.38 | 0.01 | -0.03 | -0.19 | 1.66 | 1.14 | 1.50 | -0.01 | 0.00 | -0.10 | 0.968 | 0.740 | 138.83 | 12.7 |
| 19.0 | 0.78 | 0.70 | 0.93 | 0.00 | 0.01 | -0.24 | 1.10 | 0.92 | 1.26 | 0.00 | -0.01 | -0.12 | 1.039 | 0.527 | 101.39 | 6.6 |
| 19.5 | 1.26 | 0.92 | 1.17 | -0.02 | 0.01 | -0.24 | 1.29 | 1.44 | 1.59 | 0.02 | 0.01 | -0.15 | 1.211 | 0.594 | 117.49 | 7.8 |
| 20.0 | 0.94 | 0.55 | 0.80 | 0.01 | 0.01 | -0.24 | 1.78 | 1.31 | 1.63 | -0.02 | -0.03 | -0.22 | 1.119 | 0.701 | 142.11 | 10.6 |
| 20.5 | 0.92 | 0.64 | 0.62 | -0.01 | 0.01 | -0.15 | 1.82 | 1.48 | 1.93 | 0.01 | 0.06 | -0.29 | 1.144 | 0.763 | 158.51 | 11.8 |
| 21.0 | 0.54 | 0.30 | 0.29 | 0.01 | -0.01 | -0.11 | 1.99 | 1.39 | 1.66 | -0.05 | 0.07 | -0.25 | 1.023 | 0.819 | 174.38 | 14.4 |
| 21.5 | 0.47 | 0.50 | 0.34 | 0.01 | -0.01 | -0.02 | 1.77 | 1.38 | 1.50 | -0.01 | 0.01 | -0.23 | 1.012 | 0.766 | 166.90 | 12.6 |
| 22.0 | 0.21 | 0.30 | 0.27 | -0.02 | 0.01 | 0.10 | 1.53 | 1.15 | 1.58 | -0.01 | -0.02 | -0.18 | 0.925 | 0.770 | 171.69 | 13.8 |
| 22.5 | 0.11 | 0.33 | -0.12 | 0.00 | 0.01 | 0.03 | 1.37 | 1.12 | 1.25 | 0.01 | -0.01 | -0.06 | 0.823 | 0.757 | 172.65 | 15.7 |
| 23.0 | 0.04 | 0.15 | -0.15 | -0.01 | 0.01 | -0.02 | 1.11 | 1.38 | 1.07 | 0.00 | -0.01 | -0.03 | 0.774 | 0.765 | 178.34 | 17.5 |
| 23.5 | 0.02 | -0.16 | -0.09 | 0.01 | 0.00 | -0.04 | 1.20 | 0.99 | 0.95 | 0.00 | 0.00 | -0.07 | 0.699 | 0.750 | 178.69 | 19.3 |
| 24.0 | 0.00 | 0.10 | 0.06 | 0.01 | 0.00 | 0.02 | 0.86 | 0.79 | 0.77 | 0.00 | -0.01 | -0.08 | 0.656 | 0.615 | 149.70 | 15.9 |
| 24.5 | 0.08 | 0.02 | 0.10 | 0.00 | 0.01 | 0.03 | 0.85 | 0.90 | 0.82 | 0.01 | 0.00 | -0.04 | 0.681 | 0.631 | 156.64 | 15.5 |
| 25.0 | -0.05 | -0.02 | 0.02 | 0.00 | -0.01 | -0.03 | 0.76 | 0.69 | 0.72 | 0.00 | -0.01 | 0.00 | 0.595 | 0.608 | 153.94 | 18.3 |

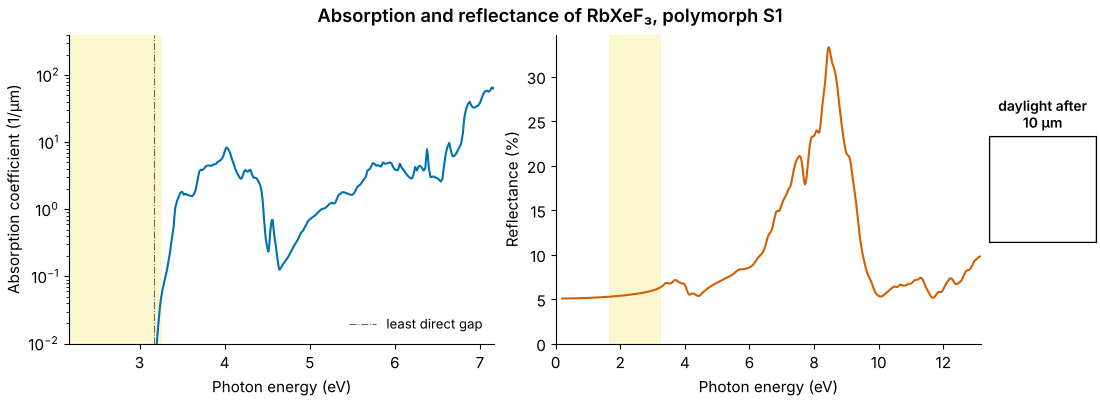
The absorption coefficient of the mean permittivity (left), and the reflectance face on as a mean over polarisations, smoothed by 0.05 eV (middle), moved up by 1.42 eV to HSE06's gap. Yellow marks the visible range. The square is the colour of daylight after 10 µm of the crystal, with no loss to reflection.

Daylight that has passed 10 µm of the crystal has the CIELAB coordinates L* 100, a* 0, b* 0, which is colourless. With no shift it has L* 13, a* 51, b* 21, which is dark red. Daylight and the eye are the CIE's standards, D65 and the observer of 1931. Excitons, which are left out, absorb below the gap, and so could colour it.

These are the most prominent peaks of the mean ε₂ between bands below 13 eV, after smoothing by 0.1 eV. The shares are those of the transitions within 0.25 eV of each, by the shells on which they start and end.

| Energy (eV) | ε₂ | Largest shares |
| --- | --- | --- |
| 3.98 | 0.47 | F p → Xe p 50% and F p → F p 38% |
| 7.36 | 5.88 | F p → Xe p 46% and F p → F p 35% |
| 11.34 | 1.29 | F p → Xe d 18%, F p → Rb d 14% and Xe p → Xe d 12% |

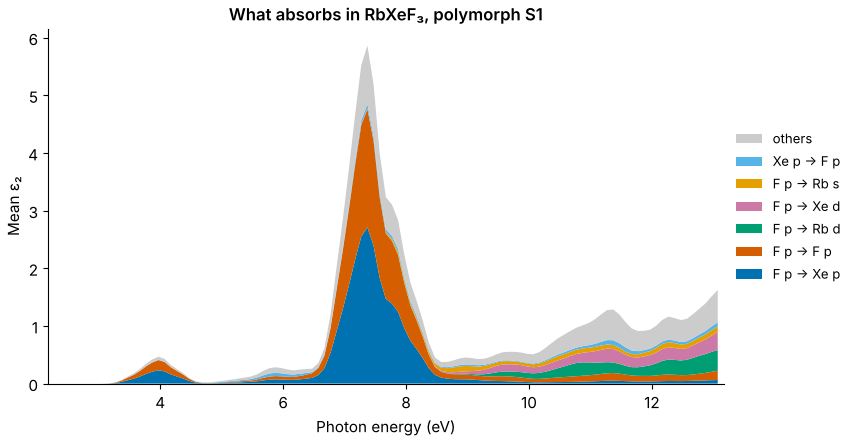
The mean ε₂, moved up by 1.42 eV to HSE06's gap, smoothed by 0.1 eV and split by the shells on which its transitions start and end. The shares are those at the coarser mesh's points, by the states' weights in the atoms' spheres.

#### Energy loss and films

A fast electron loses energy in proportion to −Im(1/ε), which peaks at a plasmon, where ε₁ passes through zero. A peak at which ε₁ stays far from zero comes from transitions between bands, and the main plasmon can lie above the range shown. Local fields, which are left out, move such peaks, and transitions above 30 eV count here only by their static part. The curve is highest near the end of its range, and isn't reliable there, since local fields can damp such a rise strongly and the calculated bands are running out.

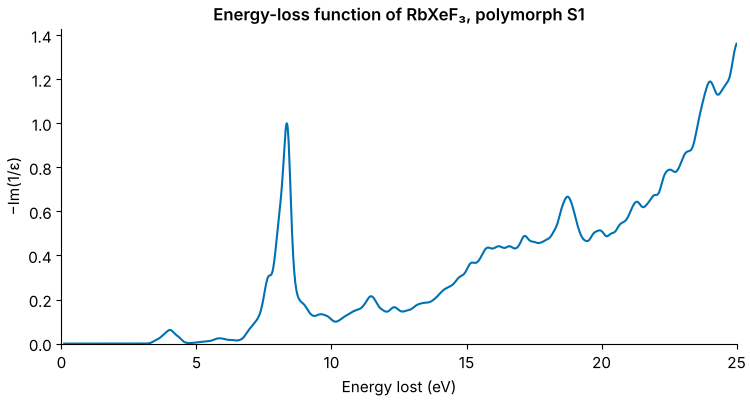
The loss function of the mean permittivity, as fast electrons would see it at small angles, moved up by 1.42 eV to HSE06's gap, smoothed by 0.1 eV.

| Peak (eV) | −Im(1/ε) | ε₁ there | ε₂ there |
| --- | --- | --- | --- |
| 8.34 | 1.00 | 0.18 | 0.91 |
| 18.74 | 0.67 | 0.53 | 1.18 |

A free-standing film of thickness d passes the share |(1 − r²) e^(iδ) / (1 − r² e^(2iδ))|² of the light, with r = (√ε − 1)/(√ε + 1) and δ = 2π √ε d/λ. The table gives it in %, for the mean permittivity.

| Wavelength (nm) | 50 nm | 200 nm | 1000 nm |
| --- | --- | --- | --- |
| 193 | 82.3 | 46.2 | 3.9 |
| 248 | 79.6 | 76.8 | 45.1 |
| 355 | 70.3 | 66.2 | 14.0 |
| 405 | 79.7 | 81.3 | 92.7 |
| 486 | 83.9 | 83.7 | 85.1 |
| 589 | 87.7 | 98.0 | 80.6 |
| 656 | 89.6 | 99.9 | 97.3 |
| 1064 | 95.5 | 82.7 | 100.0 |
| 1550 | 97.8 | 82.6 | 99.5 |
| 2500 | 99.1 | 89.6 | 88.8 |

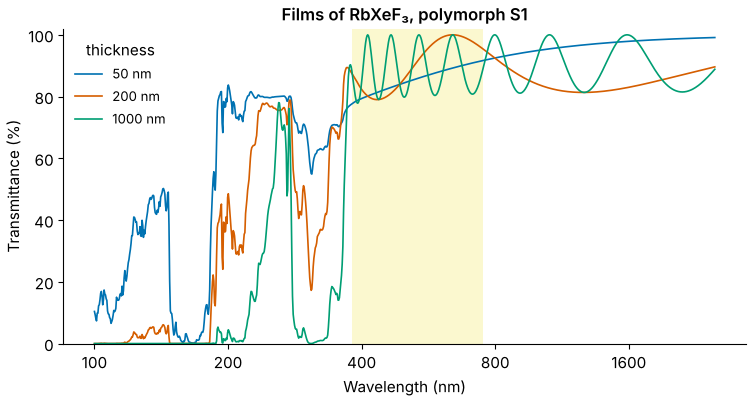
The transmittance of free-standing films of fine grains, with their interference fringes, moved up by 1.42 eV to HSE06's gap. Yellow marks the visible range.

#### Refractive index

Under the gap the principal indices are the roots of the tensor's eigenvalues, and the birefringence is the greatest less the least. The lattice's part, which lowers the index in the infrared, is left out.

| Wavelength (nm) | Least | Middle | Greatest | Mean | Birefringence |
| --- | --- | --- | --- | --- | --- |
| 405 | 1.467 | 1.517 | 1.942 | 1.642 | 0.475 |
| 486 | 1.458 | 1.487 | 1.894 | 1.613 | 0.436 |
| 589 | 1.452 | 1.474 | 1.868 | 1.598 | 0.415 |
| 656 | 1.450 | 1.470 | 1.858 | 1.593 | 0.407 |
| 1064 | 1.445 | 1.460 | 1.834 | 1.580 | 0.389 |
| 1550 | 1.443 | 1.457 | 1.827 | 1.576 | 0.384 |
| 2500 | 1.443 | 1.456 | 1.823 | 1.574 | 0.381 |
| 5000 | 1.442 | 1.455 | 1.822 | 1.573 | 0.380 |

The Abbe number is (n₅₈₉ − 1)/(n₄₈₆ − n₆₅₆) = 0.5980/0.02053 = 29. Infrared phonons and excitons, which are missing, would both lower it.

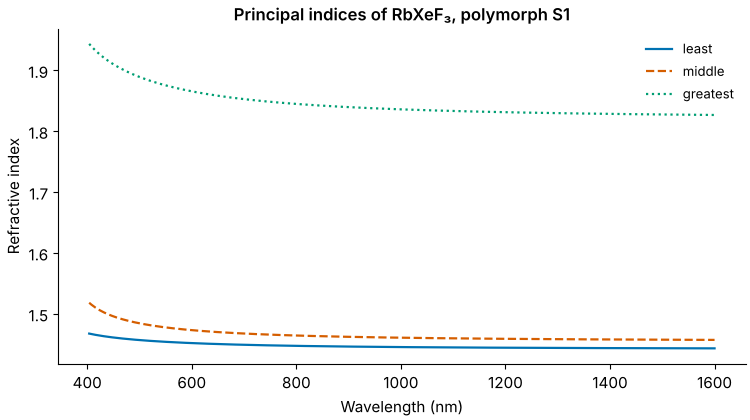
The three principal refractive indices where the crystal doesn't absorb by direct transitions, moved up by 1.42 eV to HSE06's gap. The lattice's part is left out.

Up to 2.38 eV the mean permittivity fits Sellmeier's form n² = 1.9664 + 0.5380 λ²/(λ² − 0.04770), with λ in µm, and misses by 7.2e-05 as a root mean square. From it come the group index, n − λ dn/dλ, and the dispersion of the group velocity, λ³/(2πc²) d²n/dλ². The lattice's part, which turns the dispersion negative in the infrared, is left out.

| Wavelength (nm) | Index | Group index | Dispersion (fs²/mm) |
| --- | --- | --- | --- |
| 589 | 1.609 | 1.671 | 232 |
| 656 | 1.604 | 1.651 | 190 |
| 1064 | 1.590 | 1.606 | 93 |
| 1550 | 1.586 | 1.593 | 59 |
| 2500 | 1.584 | 1.586 | 35 |

#### Excitons

The gap is indirect, so this is the exciton between the two band edges, and not the one that light makes directly. The band structure's run gave the edges' curvatures along x, y and z, as inverse masses in units of the free electron's: 0.457, 0.451, 0.000 for holes and 0.567, 0.042, 0.147 for electrons. Their means are 0.303 and 0.252, so the reduced mass is μ = 1/(0.303 + 0.252) = 1.803. With the electronic permittivity ε = 2.50, the hydrogen model binds an exciton by 13.606 eV × μ/ε² = 3911 meV, at a radius of 0.529 Å × ε/μ = 0.7 Å. That radius is under 8 Å, the least at which the model is trusted here, so the number only says that the exciton is tightly bound.

#### As a solar absorber

A film of thickness d with a mirror behind it absorbs the share 1 − exp(−2αd) of each energy in the standard spectrum AM1.5G (ASTM G173, 1000 W/m²), which gives its short-circuit current J. Its dark current is taken as the emission of a perfect absorber with its gap of 3.1337 eV, without spin–orbit coupling, at 300 K: J₀ = 2πq (kT)³ (x² + 2x + 2) exp(−x)/(h³c²) = 9.28e-47 mA/cm², with q the electron's charge and x the gap over kT. So a weak edge lowers the current, and isn't allowed to raise the open-circuit voltage, V = kT ln(J/J₀ + 1)/q. The efficiency is the greatest power on the diode's curve, J × V × the fill factor, over the sunlight's. All the sunlight above the gap would give 1.2 mA/cm² and 3.2%, which is Shockley and Queisser's limit. Defects, reflection and transport are left out.

| Thickness (nm) | J (mA/cm²) | Share of the light above the gap (%) | V (V) | Fill factor | Efficiency (%) |
| --- | --- | --- | --- | --- | --- |
| 50 | 0.13 | 11 | 2.688 | 0.946 | 0.3 |
| 100 | 0.23 | 19 | 2.703 | 0.946 | 0.6 |
| 200 | 0.37 | 30 | 2.715 | 0.947 | 1.0 |
| 500 | 0.57 | 46 | 2.725 | 0.947 | 1.5 |
| 1000 | 0.68 | 55 | 2.730 | 0.947 | 1.8 |
| 2000 | 0.77 | 62 | 2.733 | 0.947 | 2.0 |
| 5000 | 0.87 | 71 | 2.737 | 0.947 | 2.3 |

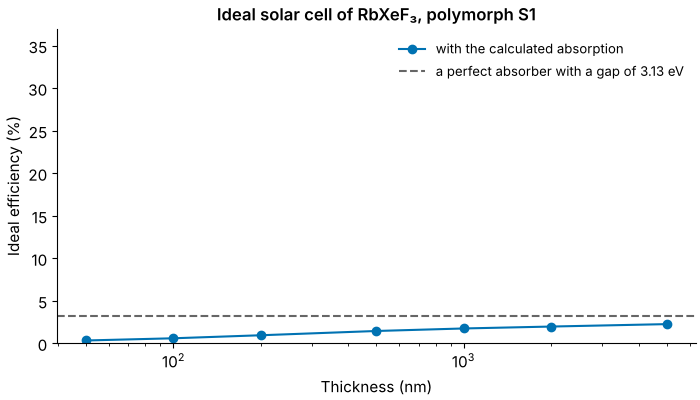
An ideal solar cell's efficiency against the film's thickness, with two passes of the light and a perfect absorber's dark current.

#### Error bars

Each value was found again from the coarser mesh's spectrum, and with the gap raised by its own error bar. Its error bar is the root of the sum of the two changes' squares. That covers the sampling of the Brillouin zone alone. The last column has each value with r²SCAN+rVV10's own gap, and so shows how much it hangs on the functional. Neither covers excitons, local fields or the lattice's motion.

|  | Finer mesh | Coarser mesh | Gap raised by its error bar | ± | With no shift |
| --- | --- | --- | --- | --- | --- |
| Mean electronic permittivity after the shift | 2.504 | 2.512 | 2.504 | 0.007 | 2.750 |
| Least principal permittivity | 2.079 | 2.082 | 2.079 | 0.002 | 2.202 |
| Greatest principal permittivity | 3.316 | 3.332 | 3.316 | 0.016 | 3.775 |
| Mean index at 589 nm | 1.5980 | 1.6005 | 1.5978 | 0.0025 | – |
| Birefringence at 589 nm without local fields | 0.4152 | 0.4191 | 0.4150 | 0.0039 | – |
| Abbe number | 29.1 | 28.8 | 29.2 | 0.3 | – |
| Energy at which absorption first reaches 1 per µm (eV) | 3.418 | 3.434 | 3.421 | 0.016 | 2.056 |
| Absorption 0.5 eV above the least direct gap (1/µm) | 2.30 | 2.02 | 2.31 | 0.28 | 1.37 |
| Absorption 1 eV above the least direct gap (1/µm) | 3.06 | 3.18 | 3.07 | 0.12 | 1.97 |
| Ideal solar efficiency of a 500 nm film (%) | 1.46 | 1.46 | 1.45 | 0.01 | 14.57 |
| Ideal solar efficiency of a 2 µm film (%) | 1.98 | 1.99 | 1.97 | 0.01 | 19.98 |
| Solar limit of a perfect absorber with the same gap (%) | 3.21 | 3.21 | 3.19 | 0.02 | 28.79 |
| Reflectance at 589 nm (%) | 5.41 | 5.44 | 5.41 | 0.03 | 7.20 |

The error bar of HSE06's gaps is the 0.0029 eV between its two meshes, and covers the mesh alone.

#### Limits

The shift rests on HSE06. Another hybrid can give another gap, which the error bars don't cover.

The exciton's radius is too small for the hydrogen model, so its binding is only a rough size.

Local fields differ between the axes, so they can change the birefringence by far more than its error bar here. A self-consistent response to a field includes them, and this spectrum doesn't.

HSE06's gap may not have fully settled, since a run with more cycles gives a slightly different one. The error bars don't cover that.



Further known sources of error: the limited number of empty bands; the electrons' incomplete convergence.

## Carrier masses of RbXeF3 (S1)

The bands are VASP's, in r²SCAN, with a Hubbard U where the polymorph has one.

The values are those of state S1, which stands for the polymorph.

### The bands

The cell, in Å, is the one relaxed in r²SCAN+rVV10, with 20 atoms. Tensors below are in its Cartesian frame, directions in square brackets are the nearest short multiples of its vectors, within 8°, and k-points are fractions of its reciprocal vectors.

```
    3.9386     0.0000     0.0029
    0.0001     8.1016     0.0546
    1.9609     3.7176    13.4107
```

The density was found in r²SCAN without spin–orbit coupling, in VASP, with plane waves to 500 eV on a 7×4×2 mesh. rVV10, which serves the forces, is left out.

VASP printed these iterations, with the energy, its change and the residuals:

```
       N       E                     dE             d eps       ncg     rms          rms(c)
DAV:   1    -0.231956483362E+03   -0.23196E+03   -0.11469E+01  9981   0.400E+01    0.439E+01
DAV:   2    -0.253820989112E+03   -0.21865E+02   -0.47942E+02  9567   0.779E+01    0.331E+01
DAV:   3    -0.235324796113E+03    0.18496E+02   -0.36424E+01  9090   0.312E+01    0.159E+01
DAV:   4    -0.227790068461E+03    0.75347E+01   -0.17146E+01  8568   0.339E+01    0.429E+00
DAV:   5    -0.227378515586E+03    0.41155E+00   -0.31437E+00  9144   0.761E+00    0.102E+01
DAV:   6    -0.227534741902E+03   -0.15623E+00   -0.32102E-01  8829   0.372E+00    0.101E+01
DAV:   7    -0.227124225786E+03    0.41052E+00   -0.21789E-01 10485   0.439E+00    0.583E+00
DAV:   8    -0.226710968448E+03    0.41326E+00   -0.48234E-01  8991   0.398E+00    0.370E+00
DAV:   9    -0.226731111247E+03   -0.20143E-01   -0.10678E-01  8964   0.201E+00    0.332E+00
DAV:  10    -0.226717563043E+03    0.13548E-01   -0.39352E-02  9306   0.116E+00    0.228E+00
DAV:  11    -0.226630421898E+03    0.87141E-01   -0.69968E-02  9603   0.158E+00    0.446E+00
DAV:  12    -0.226597180147E+03    0.33242E-01   -0.37572E-02  9045   0.106E+00    0.230E+00
DAV:  13    -0.226578656720E+03    0.18523E-01   -0.29769E-02  9549   0.122E+00    0.221E+00
DAV:  14    -0.226571866343E+03    0.67904E-02   -0.10127E-02  9054   0.679E-01    0.194E+00
DAV:  15    -0.226571420737E+03    0.44561E-03   -0.31597E-03  8055   0.250E-01    0.159E+00
DAV:  16    -0.226571467509E+03   -0.46772E-04   -0.21908E-04  7938   0.729E-02    0.169E+00
DAV:  17    -0.226572056349E+03   -0.58884E-03   -0.29765E-04  6849   0.159E-01    0.127E+00
DAV:  18    -0.226570675833E+03    0.13805E-02   -0.11972E-03  9135   0.246E-01    0.109E+00
DAV:  19    -0.226569878118E+03    0.79772E-03   -0.13931E-03 10386   0.231E-01    0.237E-01
DAV:  20    -0.226569781890E+03    0.96227E-04   -0.35739E-04  7533   0.986E-02    0.386E-01
DAV:  21    -0.226569572755E+03    0.20914E-03   -0.57496E-04  7533   0.220E-01    0.139E-01
DAV:  22    -0.226569591574E+03   -0.18820E-04   -0.23717E-04  6759   0.698E-02    0.183E-01
DAV:  23    -0.226569593445E+03   -0.18711E-05   -0.14140E-05  3789   0.375E-02
   1 F= -.22656959E+03 E0= -.22656959E+03  d E =-.488098E-12
```

Transport needs the bands' slopes within a few kT of each edge, which a uniform mesh smooths over where a valley is narrow. So the levels were found on a 10×6×4 mesh. No band bends sharply enough near an edge to need a finer spacing there. The mesh has 124 distinct k-points. 12 valence and 4 conduction bands come within 1.2 eV of the edges, and BoltzTraP2 fitted each by a Fourier series that reaches 99 Å in real space. The density, the levels and the fit took 1003 s on 60 CPUs (Intel Xeon).

These are the levels in eV that VASP returned at those k-points, beginning with the nearest to either edge. V1 is the highest valence level and C1 the lowest conduction level.

| k | V3 | V2 | V1 | C1 | C2 | C3 |
| --- | --- | --- | --- | --- | --- | --- |
| (0.5, 0, 0.25) | −0.8040 | −0.7624 | −0.7622 | 1.4888 | 1.5248 | 1.7290 |
| (0.5, 0, 0.5) | −0.8040 | −0.7626 | −0.7622 | 1.4892 | 1.5243 | 1.7299 |
| (0, 0, 0) | −0.8361 | −0.8043 | −0.7992 | 0.9429 | 1.2498 | 1.6304 |
| (0.5, 0, 0) | −0.8039 | −0.7626 | −0.7623 | 1.4893 | 1.5243 | 1.7299 |
| (0, 0, 0.25) | −0.8361 | −0.8044 | −0.7992 | 0.9493 | 1.2430 | 1.6380 |
| (0, 0.167, 0.25) | −0.8587 | −0.8323 | −0.8259 | 0.9500 | 1.3052 | 1.5730 |
| (0, 0.167, 0) | −0.8586 | −0.8323 | −0.8258 | 0.9523 | 1.3051 | 1.5612 |
| (0, 0, 0.5) | −0.8362 | −0.8044 | −0.7993 | 0.9560 | 1.2360 | 1.6462 |
| (0.4, −0.167, 0.5) | −0.8849 | −0.8042 | −0.7765 | 1.4679 | 1.5594 | 1.5913 |
| (0.4, 0.167, 0) | −0.8848 | −0.8044 | −0.7766 | 1.4701 | 1.5572 | 1.5892 |
| (0.4, −0.167, 0) | −0.8848 | −0.8039 | −0.7766 | 1.4656 | 1.5614 | 1.5928 |
| (0.4, −0.167, 0.25) | −0.8850 | −0.8043 | −0.7766 | 1.4707 | 1.5562 | 1.5879 |
| (0.4, −0.167, −0.25) | −0.8848 | −0.8041 | −0.7766 | 1.4630 | 1.5647 | 1.5961 |
| (0.4, 0.167, 0.25) | −0.8848 | −0.8042 | −0.7767 | 1.4692 | 1.5577 | 1.5894 |
| (0.4, 0.167, 0.5) | −0.8846 | −0.8040 | −0.7768 | 1.4636 | 1.5637 | 1.5950 |
| (0.4, 0.167, −0.25) | −0.8847 | −0.8043 | −0.7768 | 1.4644 | 1.5633 | 1.5949 |
| (0, 0.167, 0.5) | −0.8591 | −0.8323 | −0.8259 | 0.9607 | 1.2951 | 1.5706 |
| (0, 0.167, −0.25) | −0.8588 | −0.8322 | −0.8258 | 0.9632 | 1.2952 | 1.5592 |
| (0.5, 0.167, 0.25) | −0.8349 | −0.7904 | −0.7901 | 1.5126 | 1.5488 | 1.7376 |
| (0.5, 0.167, 0.5) | −0.8350 | −0.7903 | −0.7901 | 1.5129 | 1.5482 | 1.7387 |
| (0.5, 0.167, 0) | −0.8349 | −0.7903 | −0.7902 | 1.5130 | 1.5483 | 1.7387 |
| (0.5, 0.167, −0.25) | −0.8348 | −0.7904 | −0.7902 | 1.5126 | 1.5488 | 1.7375 |
| (0.3, −0.333, 0.5) | −0.8805 | −0.8259 | −0.7966 | 1.3695 | 1.5266 | 1.5855 |
| (0.3, −0.333, 0.25) | −0.8805 | −0.8259 | −0.7967 | 1.3671 | 1.5251 | 1.5867 |
| (0.3, 0.333, 0) | −0.8803 | −0.8261 | −0.7968 | 1.3686 | 1.5242 | 1.5858 |
| (0.3, 0.333, −0.25) | −0.8804 | −0.8261 | −0.7968 | 1.3687 | 1.5277 | 1.5868 |
| (0.3, 0.333, 0.5) | −0.8802 | −0.8258 | −0.7969 | 1.3617 | 1.5337 | 1.5935 |
| (0.3, −0.333, −0.25) | −0.8805 | −0.8258 | −0.7969 | 1.3627 | 1.5333 | 1.5922 |
| (0.3, 0.333, 0.25) | −0.8801 | −0.8258 | −0.7970 | 1.3617 | 1.5300 | 1.5927 |
| (0.3, −0.333, 0) | −0.8803 | −0.8257 | −0.7970 | 1.3606 | 1.5316 | 1.5934 |
| (0.4, 0, −0.25) | −0.8367 | −0.8049 | −0.8040 | 1.4391 | 1.5618 | 1.5633 |
| (0.4, −0.333, 0.25) | −0.9367 | −0.8313 | −0.8040 | 1.5090 | 1.5790 | 1.6614 |
| (0.4, 0, 0.5) | −0.8368 | −0.8049 | −0.8041 | 1.4417 | 1.5592 | 1.5603 |
| (0.4, −0.333, 0.5) | −0.9365 | −0.8314 | −0.8041 | 1.5106 | 1.5794 | 1.6606 |
| (0.4, 0.333, 0) | −0.9358 | −0.8317 | −0.8042 | 1.5108 | 1.5784 | 1.6601 |
| (0.4, 0.333, −0.25) | −0.9357 | −0.8314 | −0.8042 | 1.5087 | 1.5817 | 1.6643 |
| (0.4, −0.333, −0.25) | −0.9367 | −0.8314 | −0.8042 | 1.5068 | 1.5835 | 1.6662 |
| (0.4, 0, 0) | −0.8369 | −0.8049 | −0.8043 | 1.4442 | 1.5567 | 1.5572 |
| (0.4, 0, 0.25) | −0.8369 | −0.8050 | −0.8043 | 1.4470 | 1.5539 | 1.5544 |
| (0.4, 0.333, 0.25) | −0.9363 | −0.8313 | −0.8043 | 1.5074 | 1.5800 | 1.6642 |
| (0.4, −0.333, 0) | −0.9370 | −0.8312 | −0.8043 | 1.5052 | 1.5828 | 1.6669 |
| (0.4, 0.333, 0.5) | −0.9362 | −0.8312 | −0.8045 | 1.5051 | 1.5837 | 1.6680 |
| (0.2, 0.5, 0.5) | −0.8385 | −0.8225 | −0.8069 | 1.2597 | 1.3768 | 1.6591 |
| (0.2, 0.5, −0.25) | −0.8386 | −0.8225 | −0.8069 | 1.2591 | 1.3772 | 1.6590 |
| (0.2, 0.5, 0.25) | −0.8385 | −0.8224 | −0.8070 | 1.2571 | 1.3781 | 1.6603 |
| (0.1, 0.167, 0.5) | −0.9161 | −0.8409 | −0.8071 | 1.0116 | 1.3175 | 1.5767 |
| (0.2, 0.5, 0) | −0.8385 | −0.8225 | −0.8071 | 1.2569 | 1.3779 | 1.6609 |
| (0.1, 0.167, 0.25) | −0.9164 | −0.8410 | −0.8072 | 1.0028 | 1.3263 | 1.5744 |
| (0.1, 0.167, −0.25) | −0.9159 | −0.8409 | −0.8072 | 1.0169 | 1.3141 | 1.5656 |
| (0.1, −0.167, 0.5) | −0.9157 | −0.8410 | −0.8073 | 1.0154 | 1.3143 | 1.5729 |
| (0.1, −0.167, −0.25) | −0.9159 | −0.8411 | −0.8073 | 1.0051 | 1.3234 | 1.5776 |
| (0.1, −0.167, 0.25) | −0.9157 | −0.8411 | −0.8074 | 1.0143 | 1.3169 | 1.5628 |
| (0.1, 0.167, 0) | −0.9163 | −0.8410 | −0.8075 | 1.0078 | 1.3230 | 1.5634 |
| (0.1, −0.167, 0) | −0.9160 | −0.8412 | −0.8076 | 1.0041 | 1.3259 | 1.5672 |
| (0.3, 0.5, 0) | −0.8414 | −0.8224 | −0.8089 | 1.3968 | 1.4954 | 1.7147 |
| (0.3, 0.5, 0.25) | −0.8414 | −0.8224 | −0.8089 | 1.3964 | 1.4951 | 1.7153 |
| (0.3, 0.5, 0.5) | −0.8416 | −0.8223 | −0.8089 | 1.3992 | 1.4958 | 1.7132 |
| (0.3, 0.5, −0.25) | −0.8417 | −0.8223 | −0.8089 | 1.3997 | 1.4958 | 1.7136 |
| (0.2, 0.333, 0) | −0.8622 | −0.8455 | −0.8154 | 1.2004 | 1.4576 | 1.5196 |
| (0.2, 0.333, 0.25) | −0.8622 | −0.8458 | −0.8154 | 1.1913 | 1.4672 | 1.5275 |
| (0.2, 0.333, 0.5) | −0.8622 | −0.8455 | −0.8154 | 1.1944 | 1.4672 | 1.5253 |
| (0.2, 0.333, −0.25) | −0.8622 | −0.8455 | −0.8154 | 1.2036 | 1.4574 | 1.5171 |
| (0.2, −0.333, 0) | −0.8621 | −0.8458 | −0.8154 | 1.1923 | 1.4657 | 1.5262 |
| (0.2, −0.333, 0.5) | −0.8622 | −0.8455 | −0.8155 | 1.2022 | 1.4593 | 1.5180 |
| (0.2, −0.333, −0.25) | −0.8621 | −0.8457 | −0.8155 | 1.1925 | 1.4687 | 1.5265 |
| (0.1, 0, 0) | −0.8705 | −0.8548 | −0.8336 | 0.9962 | 1.2673 | 1.6268 |
| (0.2, −0.333, 0.25) | −0.8621 | −0.8457 | −0.8156 | 1.2019 | 1.4566 | 1.5179 |
| (0.1, 0, 0.25) | −0.8705 | −0.8548 | −0.8337 | 1.0000 | 1.2632 | 1.6314 |
| (0.1, 0.333, 0.5) | −0.9352 | −0.8549 | −0.8221 | 1.0627 | 1.4067 | 1.4707 |
| (0.1, 0.333, 0.25) | −0.9337 | −0.8547 | −0.8222 | 1.0559 | 1.4126 | 1.4765 |
| (0.1, 0.333, −0.25) | −0.9319 | −0.8547 | −0.8222 | 1.0728 | 1.3962 | 1.4625 |
| (0.1, 0.333, 0) | −0.9304 | −0.8546 | −0.8223 | 1.0657 | 1.4017 | 1.4686 |
| (0.1, −0.333, 0) | −0.9310 | −0.8547 | −0.8223 | 1.0604 | 1.4071 | 1.4728 |
| (0.1, −0.333, 0.5) | −0.9339 | −0.8549 | −0.8223 | 1.0678 | 1.4015 | 1.4662 |
| (0.1, −0.333, −0.25) | −0.9345 | −0.8549 | −0.8223 | 1.0565 | 1.4128 | 1.4758 |
| (0.1, −0.333, 0.25) | −0.9304 | −0.8548 | −0.8224 | 1.0719 | 1.3964 | 1.4631 |
| (0, 0.333, 0.25) | −0.9133 | −0.9111 | −0.8833 | 1.0033 | 1.3899 | 1.4562 |
| (0.1, 0, −0.25) | −0.8707 | −0.8546 | −0.8339 | 1.0038 | 1.2591 | 1.6360 |
| (0.1, 0, 0.5) | −0.8708 | −0.8545 | −0.8339 | 1.0079 | 1.2548 | 1.6409 |
| (0, 0.333, 0) | −0.9131 | −0.9106 | −0.8835 | 1.0114 | 1.3813 | 1.4503 |
| (0.3, −0.167, 0.5) | −0.9388 | −0.8589 | −0.8312 | 1.3394 | 1.4474 | 1.5790 |
| (0.3, −0.167, 0.25) | −0.9388 | −0.8588 | −0.8313 | 1.3372 | 1.4501 | 1.5729 |
| (0.3, 0.167, −0.25) | −0.9381 | −0.8591 | −0.8314 | 1.3384 | 1.4485 | 1.5806 |
| (0.3, 0.167, 0) | −0.9381 | −0.8590 | −0.8315 | 1.3386 | 1.4491 | 1.5732 |
| (0.3, −0.167, 0) | −0.9387 | −0.8588 | −0.8315 | 1.3307 | 1.4560 | 1.5782 |
| (0.3, −0.167, −0.25) | −0.9388 | −0.8588 | −0.8315 | 1.3326 | 1.4534 | 1.5843 |
| (0.3, 0.167, 0.25) | −0.9379 | −0.8589 | −0.8316 | 1.3316 | 1.4557 | 1.5762 |
| (0.3, 0.167, 0.5) | −0.9382 | −0.8588 | −0.8316 | 1.3315 | 1.4550 | 1.5838 |
| (0, 0.333, 0.5) | −0.9134 | −0.9115 | −0.8833 | 1.0134 | 1.3796 | 1.4475 |
| (0, 0.333, −0.25) | −0.9133 | −0.9110 | −0.8835 | 1.0218 | 1.3713 | 1.4413 |
| (0.2, 0.167, 0) | −0.9261 | −0.8943 | −0.8637 | 1.1522 | 1.3740 | 1.5702 |
| (0.2, 0.167, 0.25) | −0.9267 | −0.8946 | −0.8637 | 1.1456 | 1.3794 | 1.5776 |
| (0.2, 0.167, −0.25) | −0.9265 | −0.8941 | −0.8638 | 1.1577 | 1.3680 | 1.5761 |
| (0.2, −0.167, 0) | −0.9263 | −0.8946 | −0.8638 | 1.1460 | 1.3790 | 1.5756 |
| (0.2, 0.167, 0.5) | −0.9271 | −0.8946 | −0.8639 | 1.1508 | 1.3738 | 1.5838 |
| (0.2, −0.167, 0.25) | −0.9256 | −0.8943 | −0.8639 | 1.1541 | 1.3721 | 1.5705 |
| (0.2, −0.167, −0.25) | −0.9266 | −0.8947 | −0.8639 | 1.1488 | 1.3753 | 1.5838 |
| (0.5, 0.333, 0.5) | −0.9108 | −0.8644 | −0.8639 | 1.5604 | 1.6011 | 1.7449 |
| (0.5, 0.333, −0.25) | −0.9111 | −0.8643 | −0.8639 | 1.5604 | 1.6010 | 1.7449 |
| (0.2, −0.167, 0.5) | −0.9262 | −0.8943 | −0.8640 | 1.1572 | 1.3680 | 1.5784 |
| (0.5, 0.333, 0.25) | −0.9112 | −0.8643 | −0.8640 | 1.5604 | 1.6010 | 1.7451 |
| (0.5, 0.333, 0) | −0.9108 | −0.8641 | −0.8641 | 1.5604 | 1.6011 | 1.7451 |
| (0.1, 0.5, 0) | −0.9077 | −0.8847 | −0.8743 | 1.1467 | 1.2797 | 1.6142 |
| (0.1, 0.5, 0.25) | −0.9080 | −0.8849 | −0.8743 | 1.1469 | 1.2789 | 1.6123 |
| (0.1, 0.5, 0.5) | −0.9084 | −0.8850 | −0.8743 | 1.1487 | 1.2754 | 1.6124 |
| (0.1, 0.5, −0.25) | −0.9082 | −0.8849 | −0.8743 | 1.1476 | 1.2775 | 1.6118 |
| (0.4, 0.5, 0.25) | −0.8962 | −0.8801 | −0.8781 | 1.5238 | 1.5920 | 1.7480 |
| (0.4, 0.5, 0) | −0.8965 | −0.8800 | −0.8782 | 1.5245 | 1.5927 | 1.7457 |
| (0.4, 0.5, 0.5) | −0.8966 | −0.8799 | −0.8782 | 1.5256 | 1.5931 | 1.7445 |
| (0.4, 0.5, −0.25) | −0.8966 | −0.8800 | −0.8783 | 1.5268 | 1.5930 | 1.7452 |
| (0.3, 0, 0.5) | −0.9207 | −0.9074 | −0.8987 | 1.3488 | 1.3733 | 1.5980 |
| (0.3, 0, −0.25) | −0.9207 | −0.9075 | −0.8987 | 1.3501 | 1.3719 | 1.5992 |
| (0.3, 0, 0) | −0.9206 | −0.9074 | −0.8989 | 1.3439 | 1.3787 | 1.5913 |
| (0.3, 0, 0.25) | −0.9206 | −0.9075 | −0.8989 | 1.3431 | 1.3797 | 1.5899 |
| (0.2, 0, 0.5) | −0.9380 | −0.9362 | −0.9197 | 1.1503 | 1.3051 | 1.6252 |
| (0.2, 0, −0.25) | −0.9377 | −0.9364 | −0.9197 | 1.1492 | 1.3065 | 1.6237 |
| (0.2, 0, 0) | −0.9376 | −0.9369 | −0.9199 | 1.1420 | 1.3145 | 1.6144 |
| (0.2, 0, 0.25) | −0.9377 | −0.9366 | −0.9199 | 1.1431 | 1.3132 | 1.6158 |
| (0, 0.5, 0) | −0.9518 | −0.9451 | −0.9293 | 1.1037 | 1.2399 | 1.5957 |
| (0, 0.5, 0.25) | −0.9518 | −0.9450 | −0.9334 | 1.1037 | 1.2380 | 1.5931 |
| (0, 0.5, 0.5) | −0.9518 | −0.9448 | −0.9375 | 1.1052 | 1.2342 | 1.5939 |
| (0.5, 0.5, 0) | −0.9545 | −0.9315 | −0.9300 | 1.5840 | 1.6321 | 1.7398 |
| (0.5, 0.5, 0.25) | −0.9545 | −0.9312 | −0.9302 | 1.5843 | 1.6317 | 1.7404 |
| (0.5, 0.5, 0.5) | −0.9547 | −0.9309 | −0.9306 | 1.5840 | 1.6321 | 1.7397 |

BoltzTraP2 returned −0.7623 eV for the valence band's top and 0.9429 eV for the conduction band's bottom. Their difference is a gap of 1.705 eV, against 1.723 eV in the run that relaxed the cell, which had rVV10 and other settings. A semilocal gap is too narrow, and a hybrid functional widens it by mixing in exact exchange. In separate runs in our DFT code, the dielectric-dependent hybrid of r²SCAN made this state's gap 3.935 eV wider than r²SCAN did, so for transport the two sides were moved that much further apart. That matters only for carriers that heat excites across it, and leaves the masses as they are.

A series can swing between its points, so 40 further k-points beside the edges were calculated and kept out of the fit:

| k | V1 calculated | V1 fitted | C1 calculated | C1 fitted |
| --- | --- | --- | --- | --- |
| (0.003, −0.012, −0.011) | −0.7993 | −0.7994 | 0.9429 | 0.9430 |
| (−0.016, −0.009, 0.028) | −0.8001 | −0.8002 | 0.9445 | 0.9447 |
| (−0.01, 0.032, −0.071) | −0.8006 | −0.8009 | 0.9447 | 0.9450 |
| (−0.041, 0.059, 0.057) | −0.8027 | −0.8064 | 0.9521 | 0.9533 |
| (0.003, −0.012, 0.239) | −0.7994 | −0.7994 | 0.9494 | 0.9494 |
| (−0.016, −0.009, 0.278) | −0.8002 | −0.8002 | 0.9525 | 0.9526 |
| (−0.01, 0.032, 0.179) | −0.8002 | −0.8010 | 0.9460 | 0.9465 |
| (−0.041, 0.059, 0.307) | −0.8026 | −0.8065 | 0.9591 | 0.9603 |
| (0.003, −0.012, 0.489) | −0.7996 | −0.7995 | 0.9560 | 0.9561 |
| (−0.016, −0.009, −0.472) | −0.8003 | −0.8003 | 0.9570 | 0.9572 |
| (−0.01, 0.032, 0.429) | −0.8008 | −0.8011 | 0.9553 | 0.9556 |
| (−0.041, 0.059, −0.443) | −0.8028 | −0.8064 | 0.9655 | 0.9663 |
| (0.003, 0.155, −0.011) | −0.8223 | −0.8228 | 0.9511 | 0.9516 |
| (−0.016, 0.158, 0.028) | −0.8177 | −0.8223 | 0.9511 | 0.9513 |
| (−0.01, 0.199, −0.071) | −0.8313 | −0.8333 | 0.9621 | 0.9604 |
| (−0.041, 0.226, 0.057) | −0.8227 | −0.8290 | 0.9712 | 0.9680 |
| (0.003, 0.155, 0.239) | −0.8225 | −0.8230 | 0.9485 | 0.9491 |
| (−0.016, 0.158, 0.278) | −0.8178 | −0.8224 | 0.9516 | 0.9519 |
| (−0.01, 0.199, 0.179) | −0.8313 | −0.8331 | 0.9544 | 0.9523 |
| (−0.041, 0.226, 0.307) | −0.8228 | −0.8286 | 0.9718 | 0.9688 |
| (0.403, 0.155, −0.011) | −0.7762 | −0.7781 | 1.4690 | 1.4695 |
| (0.384, 0.158, 0.028) | −0.7813 | −0.7818 | 1.4554 | 1.4538 |
| (0.39, 0.199, −0.071) | −0.7786 | −0.7733 | 1.4689 | 1.4675 |
| (0.359, 0.226, 0.057) | −0.7850 | −0.7761 | 1.4395 | 1.4367 |
| (0.403, 0.155, 0.239) | −0.7763 | −0.7782 | 1.4690 | 1.4694 |
| (0.384, 0.158, 0.278) | −0.7815 | −0.7819 | 1.4525 | 1.4512 |
| (0.39, 0.199, 0.179) | −0.7786 | −0.7734 | 1.4691 | 1.4678 |
| (0.359, 0.226, 0.307) | −0.7851 | −0.7763 | 1.4336 | 1.4313 |
| (−0.497, −0.012, −0.011) | −0.7623 | −0.7625 | 1.4894 | 1.4894 |
| (0.484, −0.009, 0.028) | −0.7633 | −0.7638 | 1.4876 | 1.4880 |
| (0.49, 0.032, −0.071) | −0.7629 | −0.7642 | 1.4889 | 1.4892 |
| (0.459, 0.059, 0.057) | −0.7663 | −0.7721 | 1.4827 | 1.4842 |
| (−0.497, −0.012, 0.239) | −0.7624 | −0.7624 | 1.4884 | 1.4887 |
| (0.484, −0.009, 0.278) | −0.7630 | −0.7637 | 1.4887 | 1.4884 |
| (0.49, 0.032, 0.179) | −0.7630 | −0.7641 | 1.4901 | 1.4898 |
| (0.459, 0.059, 0.307) | −0.7664 | −0.7721 | 1.4835 | 1.4848 |
| (−0.497, −0.012, 0.489) | −0.7624 | −0.7624 | 1.4893 | 1.4892 |
| (0.484, −0.009, −0.472) | −0.7629 | −0.7636 | 1.4867 | 1.4874 |
| (0.49, 0.032, 0.429) | −0.7632 | −0.7641 | 1.4898 | 1.4896 |
| (0.459, 0.059, −0.443) | −0.7666 | −0.7721 | 1.4788 | 1.4812 |

Over all the bands, weighted by how near each level is to its edge, the root mean square miss is 2.9 meV. The series doesn't overshoot the calculated edges.

### Valleys and band edges

A valley is a minimum of a band's distance from the gap. Minima with a barrier of under 15 meV between them count as one valley, which is placed at a point of symmetry if it holds one, and its depth is that of its lowest point. These lie within 0.3 eV of their edge. Copies are those that symmetry makes, less any that are joined in that way, and more copies or bands hold more carriers at the same energy.

| Carriers | k | Depth (eV) | Copies | Bands |
| --- | --- | --- | --- | --- |
| holes | (0.5, 0, 0.5) | 0.000 | 1 | 1 |
| holes | (0.5, 0, 0) | 0.000 | 1 | 1 |
| holes | (0.5, 0, 0) | 0.041 | 1 | 1 |
| holes | (0.5, 0, 0.5) | 0.042 | 1 | 1 |
| holes | (0, 0, 0) | 0.042 | 1 | 1 |
| holes | (0.25, 0.5, −0.389) | 0.063 | 2 | 2 |
| holes | (0, 0, 0) | 0.074 | 1 | 2 |
| holes | (0, 0, 0.5) | 0.180 | 1 | 1 |
| holes | (0.177, 0.5, 0.083) | 0.192 | 2 | 1 |
| holes | (0.5, 0, 0.5) | 0.196 | 1 | 1 |
| electrons | (0, 0, 0) | 0.000 | 1 | 1 |
| electrons | (0, 0.5, 0.5) | 0.291 | 1 | 1 |
| electrons | (0, 0, 0.5) | 0.293 | 1 | 1 |

The highest valence band is 0.18 eV wide among the calculated points, and the lowest conduction band 0.64 eV.

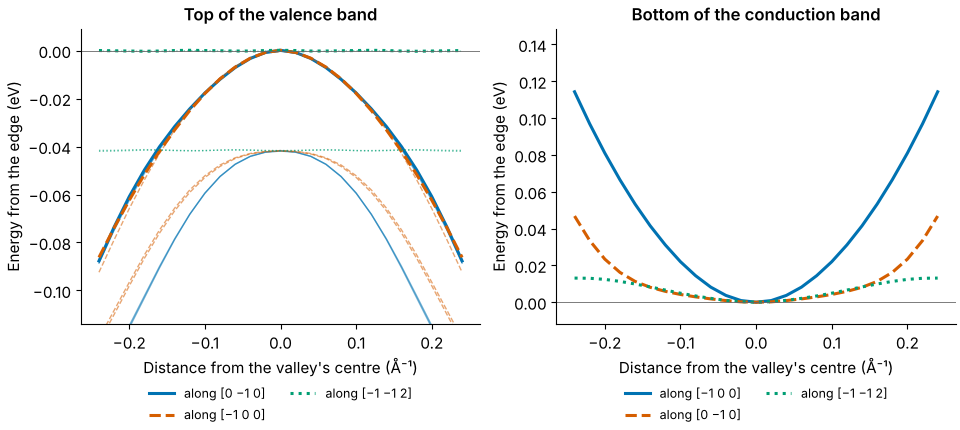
The interpolated bands of RbXeF3 (S1) near each edge, in r²SCAN, along the three principal axes of that side's conductivity. Thick lines are the band at the edge, and thin ones any of the next three that come into view. The two panels have their own scales.

The band at the holes' edge, in eV from that edge, through k = (0.5, 0, 0.5):

| Distance (Å⁻¹) | Along [0 −1 0] | Along [−1 0 0] | Along [−1 −1 2] |
| --- | --- | --- | --- |
| −0.24 | −0.0877 | −0.0862 | 0.0000 |
| −0.22 | −0.0736 | −0.0739 | −0.0001 |
| −0.20 | −0.0609 | −0.0624 | −0.0002 |
| −0.18 | −0.0498 | −0.0517 | −0.0003 |
| −0.16 | −0.0401 | −0.0420 | −0.0002 |
| −0.14 | −0.0317 | −0.0331 | 0.0000 |
| −0.12 | −0.0243 | −0.0250 | 0.0001 |
| −0.10 | −0.0177 | −0.0179 | 0.0000 |
| −0.08 | −0.0120 | −0.0118 | −0.0001 |
| −0.06 | −0.0071 | −0.0069 | −0.0002 |
| −0.04 | −0.0033 | −0.0032 | −0.0002 |
| −0.02 | −0.0008 | −0.0008 | 0.0000 |
| 0.00 | 0.0001 | 0.0001 | 0.0001 |
| 0.02 | −0.0008 | −0.0008 | 0.0000 |
| 0.04 | −0.0033 | −0.0032 | −0.0002 |
| 0.06 | −0.0071 | −0.0069 | −0.0002 |
| 0.08 | −0.0120 | −0.0118 | −0.0001 |
| 0.10 | −0.0177 | −0.0179 | 0.0000 |
| 0.12 | −0.0243 | −0.0250 | 0.0001 |
| 0.14 | −0.0317 | −0.0331 | 0.0000 |
| 0.16 | −0.0401 | −0.0420 | −0.0002 |
| 0.18 | −0.0498 | −0.0517 | −0.0003 |
| 0.20 | −0.0609 | −0.0624 | −0.0002 |
| 0.22 | −0.0736 | −0.0739 | −0.0001 |
| 0.24 | −0.0877 | −0.0862 | 0.0000 |

Its rise is its mean move away from the gap at ±0.04 Å⁻¹, and a parabola has m/mₑ = 3.81 eV Å² × k² over that rise. These masses are the fitted series' at this one point, and the next section's average over all the warm carriers. A rise that is smaller than the fit's miss of 2.9 meV gives only a rough one.

| Along | Rise (meV) | Mass (mₑ) |
| --- | --- | --- |
| [0 −1 0] | 3.40 | 1.8 |
| [−1 0 0] | 3.30 | 1.8 |
| [−1 −1 2] | 0.30 | 20 |

The band at the electrons' edge, in eV from that edge, through k = (0, 0, 0):

| Distance (Å⁻¹) | Along [−1 0 0] | Along [0 −1 0] | Along [−1 −1 2] |
| --- | --- | --- | --- |
| −0.24 | 0.1143 | 0.0468 | 0.0131 |
| −0.22 | 0.0969 | 0.0335 | 0.0130 |
| −0.20 | 0.0810 | 0.0234 | 0.0124 |
| −0.18 | 0.0665 | 0.0162 | 0.0113 |
| −0.16 | 0.0533 | 0.0113 | 0.0099 |
| −0.14 | 0.0415 | 0.0081 | 0.0083 |
| −0.12 | 0.0311 | 0.0059 | 0.0066 |
| −0.10 | 0.0220 | 0.0042 | 0.0049 |
| −0.08 | 0.0144 | 0.0029 | 0.0034 |
| −0.06 | 0.0082 | 0.0018 | 0.0021 |
| −0.04 | 0.0037 | 0.0009 | 0.0010 |
| −0.02 | 0.0009 | 0.0002 | 0.0003 |
| 0.00 | 0.0000 | 0.0000 | 0.0000 |
| 0.02 | 0.0009 | 0.0002 | 0.0003 |
| 0.04 | 0.0037 | 0.0009 | 0.0010 |
| 0.06 | 0.0082 | 0.0018 | 0.0021 |
| 0.08 | 0.0144 | 0.0029 | 0.0034 |
| 0.10 | 0.0220 | 0.0042 | 0.0049 |
| 0.12 | 0.0311 | 0.0059 | 0.0066 |
| 0.14 | 0.0415 | 0.0081 | 0.0083 |
| 0.16 | 0.0533 | 0.0113 | 0.0099 |
| 0.18 | 0.0665 | 0.0162 | 0.0113 |
| 0.20 | 0.0810 | 0.0234 | 0.0124 |
| 0.22 | 0.0969 | 0.0335 | 0.0130 |
| 0.24 | 0.1143 | 0.0468 | 0.0131 |

Its rises and masses are found in the same way. A rise that is smaller than the fit's miss gives only a rough mass.

| Along | Rise (meV) | Mass (mₑ) |
| --- | --- | --- |
| [−1 0 0] | 3.70 | 1.6 |
| [0 −1 0] | 0.90 | 6.8 |
| [−1 −1 2] | 1.00 | 6.1 |

### Effective masses

The mass that counts for conduction averages over every valley and band that the carriers occupy. With one time τ between collisions, σ = ne²τ/m, so the calculated σ/τ and n give the tensor 1/m without any knowledge of τ.

For holes at 300 K, BoltzTraP2 returned these densities and conductivities, with σ/τ in 10¹⁶ S/(m s):

| Fermi level into the band (eV) | Holes per cm³ | xx | xy | xz | yy | yz | zz |
| --- | --- | --- | --- | --- | --- | --- | --- |
| −0.300 | 1.15×10¹⁶ | 0.0092 | 0.0000 | 0.0000 | 0.0115 | 0.0001 | 0.0000 |
| −0.280 | 2.49×10¹⁶ | 0.0201 | −0.0001 | 0.0000 | 0.0250 | 0.0002 | 0.0000 |
| −0.260 | 5.39×10¹⁶ | 0.0435 | −0.0001 | 0.0000 | 0.0542 | 0.0004 | 0.0000 |
| −0.240 | 1.17×10¹⁷ | 0.0943 | −0.0002 | 0.0001 | 0.1175 | 0.0008 | 0.0000 |
| −0.220 | 2.54×10¹⁷ | 0.2045 | −0.0005 | 0.0001 | 0.2546 | 0.0017 | 0.0000 |
| −0.200 | 5.50×10¹⁷ | 0.4432 | −0.0011 | 0.0003 | 0.5519 | 0.0037 | 0.0001 |
| −0.180 | 1.19×10¹⁸ | 0.9605 | −0.0024 | 0.0007 | 1.1961 | 0.0081 | 0.0002 |
| −0.160 | 2.58×10¹⁸ | 2.0812 | −0.0052 | 0.0015 | 2.5918 | 0.0175 | 0.0004 |
| −0.140 | 5.59×10¹⁸ | 4.5072 | −0.0113 | 0.0033 | 5.6130 | 0.0378 | 0.0008 |
| −0.120 | 1.21×10¹⁹ | 9.7509 | −0.0243 | 0.0071 | 12.1435 | 0.0818 | 0.0018 |
| −0.100 | 2.62×10¹⁹ | 21.0475 | −0.0523 | 0.0153 | 26.2137 | 0.1765 | 0.0038 |
| −0.080 | 5.63×10¹⁹ | 45.2140 | −0.1116 | 0.0328 | 56.3191 | 0.3793 | 0.0082 |

Between those rows, the 1.0×10¹⁷ holes per cm³ of a net doping of 10¹⁷ have this σ/τ, in the same unit:

```
    0.080626    -0.000202     0.000059
   -0.000202     0.100406     0.000676
    0.000059     0.000676     0.000014
```

Dividing by ne²/mₑ = 0.2818, also in that unit, gives 1/m in 1/mₑ:

```
    0.28612    -0.00072     0.00021
   -0.00072     0.35631     0.00240
    0.00021     0.00240     0.00005
```

Its principal masses are 2.8 along [0 1 0], 3.5 along [1 0 0] and over 30 along [−1 −1 2]. The conductivity mass of grains side by side is their harmonic mean, 4.67 mₑ. The Fermi level lies 0.244 eV from the edge, inside the gap, where one parabolic band of free electrons would hold 1.99×10¹⁵ per cm³. The density-of-states mass is therefore (1.00×10¹⁷/1.99×10¹⁵)^(2/3) = 13.6 mₑ.

With four different tenths of the k-points left out of the fit, though never the two at the edges, the conductivity mass is 4.747, 4.714, 4.725 and 4.724. Its largest change, 0.077 mₑ, is taken as the error from the sampling.

For electrons at 300 K, BoltzTraP2 returned these densities and conductivities, with σ/τ in 10¹⁶ S/(m s):

| Fermi level into the band (eV) | Electrons per cm³ | xx | xy | xz | yy | yz | zz |
| --- | --- | --- | --- | --- | --- | --- | --- |
| −0.250 | 1.30×10¹⁶ | 0.0197 | 0.0000 | 0.0000 | 0.0105 | −0.0001 | 0.0009 |
| −0.230 | 2.82×10¹⁶ | 0.0426 | 0.0000 | 0.0000 | 0.0227 | −0.0002 | 0.0020 |
| −0.210 | 6.11×10¹⁶ | 0.0924 | 0.0000 | 0.0001 | 0.0492 | −0.0004 | 0.0043 |
| −0.190 | 1.32×10¹⁷ | 0.2004 | 0.0001 | 0.0001 | 0.1067 | −0.0008 | 0.0092 |
| −0.170 | 2.87×10¹⁷ | 0.4342 | 0.0002 | 0.0003 | 0.2312 | −0.0018 | 0.0200 |
| −0.150 | 6.21×10¹⁷ | 0.9406 | 0.0003 | 0.0007 | 0.5008 | −0.0039 | 0.0433 |
| −0.130 | 1.34×10¹⁸ | 2.0355 | 0.0008 | 0.0015 | 1.0842 | −0.0084 | 0.0936 |
| −0.110 | 2.90×10¹⁸ | 4.3966 | 0.0016 | 0.0033 | 2.3441 | −0.0179 | 0.2016 |
| −0.090 | 6.25×10¹⁸ | 9.4577 | 0.0035 | 0.0071 | 5.0525 | −0.0378 | 0.4311 |
| −0.070 | 1.33×10¹⁹ | 20.1703 | 0.0075 | 0.0151 | 10.8204 | −0.0769 | 0.9081 |
| −0.050 | 2.80×10¹⁹ | 42.2644 | 0.0156 | 0.0317 | 22.8679 | −0.1462 | 1.8549 |
| −0.030 | 5.68×10¹⁹ | 85.5905 | 0.0315 | 0.0645 | 47.0876 | −0.2388 | 3.5724 |

Between those rows, the 1.0×10¹⁷ electrons per cm³ of a net doping of 10¹⁷ have this σ/τ, in the same unit:

```
    0.151373     0.000056     0.000113
    0.000056     0.080578    -0.000628
    0.000113    -0.000628     0.006974
```

Dividing by ne²/mₑ = 0.2818, also in that unit, gives 1/m in 1/mₑ:

```
    0.53718     0.00020     0.00040
    0.00020     0.28595    -0.00223
    0.00040    -0.00223     0.02475
```

Its principal masses are 1.9 along [1 0 0], 3.5 along [0 1 0] and over 30 along [−1 −1 2]. The conductivity mass of grains side by side is their harmonic mean, 3.54 mₑ. The Fermi level lies 0.197 eV from the edge, inside the gap, where one parabolic band of free electrons would hold 1.22×10¹⁶ per cm³. The density-of-states mass is therefore (1.00×10¹⁷/1.22×10¹⁶)^(2/3) = 4.07 mₑ.

With four different tenths of the k-points left out of the fit, though never the two at the edges, the conductivity mass is 3.500, 3.545, 3.430 and 3.534. Its largest change, 0.11 mₑ, is taken as the error from the sampling. BoltzTraP2's four fits and sums, for both carriers, took 21 s on 4 CPUs (AMD EPYC).

Hotter carriers reach further from the edge, where a band is no longer a parabola and other valleys begin:

| Carriers | T (K) | Lightest | Middle | Heaviest | Conductivity mass | Density-of-states mass |
| --- | --- | --- | --- | --- | --- | --- |
| holes | 300 | 2.81 | 3.50 | over 30 | 4.67 | 13.6 |
| holes | 600 | 4.15 | 5.18 | over 30 | 6.91 | 14.0 |
| holes | 900 | 6.02 | 7.49 | over 30 | 10.0 | 13.7 |
| electrons | 300 | 1.86 | 3.50 | over 30 | 3.54 | 4.07 |
| electrons | 600 | 1.97 | 3.39 | over 30 | 3.68 | 3.26 |
| electrons | 900 | 2.13 | 3.75 | over 30 | 4.03 | 2.86 |

### The undoped crystal

A band holds carriers as N = 2(m kT/2πħ²)^(3/2) levels at its edge would, with m the density-of-states mass above. Heat then excites nᵢ = √(N_c N_v) exp(−E_g/2kT) of each kind. The gap is 1.705 + 3.935 = 5.640 eV, with the correction from the dielectric-dependent hybrid of r²SCAN, and is kept at its value for atoms at rest. Hybrids differ in how much exact exchange they mix in, and so in the gap. In the calculation of this polymorph's optics, HSE06 widens it by 3.134 − 1.713 = 1.421 eV. That would multiply nᵢ at 300 K by exp((3.935 − 1.421) eV/2kT), which is about 1.3×10²¹, and shows how uncertain nᵢ is.

| T (K) | N_c (per cm³) | N_v (per cm³) | E_g/2kT | nᵢ (per cm³) | Fermi level above the valence top (eV) |
| --- | --- | --- | --- | --- | --- |
| 300 | 2.06×10²⁰ | 1.26×10²¹ | 109.09 | 2.15×10⁻²⁷ | 2.843 |
| 600 | 4.17×10²⁰ | 3.72×10²¹ | 54.54 | 0.00256 | 2.877 |
| 900 | 6.32×10²⁰ | 6.61×10²¹ | 36.36 | 3.30×10⁵ | 2.911 |

### Limits

A mass's error bar is its largest change when a tenth of the k-points is left out of the fit. That covers the sampling alone, and not the functional or the model. Two of the holes' bands meet within 0.1 eV of the edge. The series rounds such a crossing, which can move the mass by more than its error bar. Spin–orbit coupling is left out of S1, though heavy elements make up much of a band edge in the run that relaxed the cell, so that side's mass is uncertain. No Boltzmann mobility is given for holes. The holes' conductivity mass is over 3 electron masses, so they would go only about an atomic spacing between collisions, and band transport doesn't describe them. No Boltzmann mobility is given for electrons. The electrons' conductivity mass is over 3 electron masses, so they would go only about an atomic spacing between collisions, and band transport doesn't describe them. Whether the crystal can be doped is a question for its defects.

## Thermoelectric transport in RbXeF3 (S1)

The bands are VASP's, in r²SCAN, with a Hubbard U where the polymorph has one.

The values are those of state S1, which stands for the polymorph. The bands, and any rates of scattering, are those of the calculation of the carriers.

### From the bands alone

The Seebeck coefficient S is the mean entropy that a carrier takes with it, over its charge. It depends on how the time between collisions changes with energy, and not on its size, so with few carriers, all of one kind, the bands nearly settle it. Rigid bands are filled to each doping. Two simple models show how much it hangs on the scattering: one time for all carriers, and a rate in proportion to the density of states, as sound waves give. σ/τ is the conductivity for each second of that one time. A mean S is tr(σS)/tr σ, in which each direction counts by its conductivity, so off-diagonal terms can put it outside the three entries shown. The second model's rate can turn the sign of S, which is that model's doing and no prediction. Where heat excites about as many carriers as the doping gives, electrons and holes cancel in S, which then hangs on the gap and on the ratio of their times.

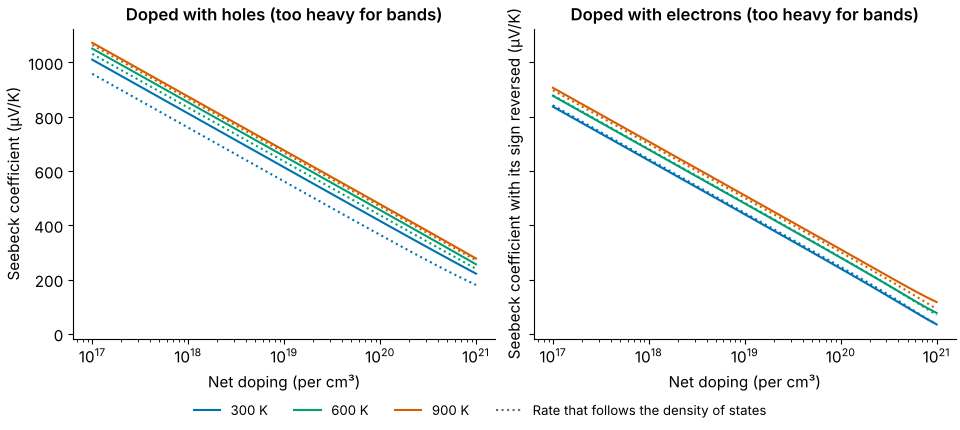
The Seebeck coefficient of RbXeF3 (S1) from its bands alone, for grains side by side. Solid lines give every carrier the same time between collisions, and dotted ones a rate of scattering in proportion to the density of states. Where the carriers are too heavy for bands, the values are only formal.

With holes, which are too heavy for band transport, so that these are formal values, BoltzTraP2's sums give the following, with S in μV/K:

| T (K) | Net doping per cm³ | Fermi level into the band (eV) | S xx | S yy | S zz | Mean S | Mean S in the second model | σ/τ (S/(m s)) |
| --- | --- | --- | --- | --- | --- | --- | --- | --- |
| 300 | 10¹⁷ | −0.244 | +1010 | +1010 | +1050 | +1010 | +958 | 6.03×10¹⁴ |
| 300 | 3×10¹⁷ | −0.216 | +915 | +916 | +979 | +916 | +864 | 1.81×10¹⁵ |
| 300 | 10¹⁸ | −0.185 | +812 | +812 | +886 | +812 | +760 | 6.03×10¹⁵ |
| 300 | 3×10¹⁸ | −0.156 | +717 | +718 | +795 | +717 | +665 | 1.81×10¹⁶ |
| 300 | 10¹⁹ | −0.125 | +613 | +614 | +692 | +614 | +562 | 6.03×10¹⁶ |
| 300 | 3×10¹⁹ | −0.096 | +519 | +519 | +598 | +519 | +467 | 1.81×10¹⁷ |
| 300 | 10²⁰ | −0.065 | +416 | +416 | +498 | +416 | +365 | 6.00×10¹⁷ |
| 300 | 3×10²⁰ | −0.035 | +322 | +322 | +412 | +322 | +273 | 1.78×10¹⁸ |
| 300 | 10²¹ | 0.000 | +222 | +222 | +333 | +222 | +180 | 5.73×10¹⁸ |
| 600 | 10¹⁷ | −0.544 | +1051 | +1051 | +1266 | +1051 | +1031 | 4.08×10¹⁴ |
| 600 | 3×10¹⁷ | −0.487 | +957 | +957 | +1172 | +957 | +937 | 1.22×10¹⁵ |
| 600 | 10¹⁸ | −0.425 | +853 | +853 | +1068 | +853 | +834 | 4.08×10¹⁵ |
| 600 | 3×10¹⁸ | −0.368 | +759 | +759 | +974 | +758 | +739 | 1.22×10¹⁶ |
| 600 | 10¹⁹ | −0.306 | +655 | +655 | +870 | +655 | +635 | 4.08×10¹⁶ |
| 600 | 3×10¹⁹ | −0.249 | +560 | +560 | +775 | +560 | +541 | 1.22×10¹⁷ |
| 600 | 10²⁰ | −0.187 | +456 | +456 | +671 | +456 | +437 | 4.06×10¹⁷ |
| 600 | 3×10²⁰ | −0.129 | +361 | +361 | +576 | +361 | +343 | 1.21×10¹⁸ |
| 600 | 10²¹ | −0.063 | +256 | +256 | +471 | +256 | +240 | 3.90×10¹⁸ |
| 900 | 10¹⁷ | −0.861 | +1073 | +1073 | +1226 | +1073 | +1064 | 2.82×10¹⁴ |
| 900 | 3×10¹⁷ | −0.776 | +978 | +978 | +1131 | +978 | +970 | 8.45×10¹⁴ |
| 900 | 10¹⁸ | −0.682 | +875 | +874 | +1027 | +874 | +866 | 2.82×10¹⁵ |
| 900 | 3×10¹⁸ | −0.597 | +780 | +779 | +933 | +780 | +771 | 8.45×10¹⁵ |
| 900 | 10¹⁹ | −0.504 | +676 | +676 | +829 | +676 | +668 | 2.81×10¹⁶ |
| 900 | 3×10¹⁹ | −0.418 | +582 | +581 | +734 | +581 | +573 | 8.44×10¹⁶ |
| 900 | 10²⁰ | −0.325 | +478 | +477 | +630 | +477 | +469 | 2.80×10¹⁷ |
| 900 | 3×10²⁰ | −0.239 | +383 | +382 | +535 | +382 | +375 | 8.34×10¹⁷ |
| 900 | 10²¹ | −0.142 | +278 | +277 | +429 | +277 | +271 | 2.70×10¹⁸ |

With four different tenths of the k-points left out of the fit, the mean S at 300 K and 10¹⁹ holes per cm³ is +614.1, +614.0, +614.0 and +614.5.

With electrons, which are too heavy for band transport, so that these are formal values, BoltzTraP2's sums give the following, with S in μV/K:

| T (K) | Net doping per cm³ | Fermi level into the band (eV) | S xx | S yy | S zz | Mean S | Mean S in the second model | σ/τ (S/(m s)) |
| --- | --- | --- | --- | --- | --- | --- | --- | --- |
| 300 | 10¹⁷ | −0.197 | −830 | −858 | −757 | −837 | −842 | 7.96×10¹⁴ |
| 300 | 3×10¹⁷ | −0.169 | −735 | −763 | −662 | −742 | −748 | 2.39×10¹⁵ |
| 300 | 10¹⁸ | −0.138 | −632 | −659 | −558 | −639 | −644 | 7.97×10¹⁵ |
| 300 | 3×10¹⁸ | −0.109 | −537 | −564 | −463 | −544 | −549 | 2.39×10¹⁶ |
| 300 | 10¹⁹ | −0.078 | −433 | −460 | −359 | −440 | −446 | 7.97×10¹⁶ |
| 300 | 3×10¹⁹ | −0.048 | −338 | −365 | −264 | −345 | −351 | 2.39×10¹⁷ |
| 300 | 10²⁰ | −0.013 | −234 | −257 | −158 | −240 | −247 | 8.02×10¹⁷ |
| 300 | 3×10²⁰ | +0.029 | −138 | −152 | −59 | −142 | −149 | 2.43×10¹⁸ |
| 300 | 10²¹ | +0.125 | −49 | −11 | +31 | −34 | −36 | 7.38×10¹⁸ |
| 600 | 10¹⁷ | −0.431 | −880 | −876 | −800 | −877 | −879 | 7.65×10¹⁴ |
| 600 | 3×10¹⁷ | −0.374 | −785 | −781 | −705 | −782 | −785 | 2.30×10¹⁵ |
| 600 | 10¹⁸ | −0.312 | −681 | −677 | −601 | −679 | −681 | 7.65×10¹⁵ |
| 600 | 3×10¹⁸ | −0.255 | −587 | −583 | −507 | −584 | −586 | 2.29×10¹⁶ |
| 600 | 10¹⁹ | −0.192 | −483 | −479 | −403 | −480 | −482 | 7.65×10¹⁶ |
| 600 | 3×10¹⁹ | −0.134 | −388 | −383 | −308 | −385 | −387 | 2.29×10¹⁷ |
| 600 | 10²⁰ | −0.068 | −284 | −277 | −202 | −280 | −282 | 7.61×10¹⁷ |
| 600 | 3×10²⁰ | +0.003 | −188 | −176 | −103 | −183 | −183 | 2.24×10¹⁸ |
| 600 | 10²¹ | +0.121 | −85 | −61 | −1 | −77 | −70 | 6.57×10¹⁸ |
| 900 | 10¹⁷ | −0.679 | −908 | −907 | −831 | −907 | −898 | 6.99×10¹⁴ |
| 900 | 3×10¹⁷ | −0.593 | −813 | −812 | −737 | −812 | −803 | 2.10×10¹⁵ |
| 900 | 10¹⁸ | −0.500 | −710 | −709 | −633 | −708 | −699 | 6.99×10¹⁵ |
| 900 | 3×10¹⁸ | −0.415 | −615 | −614 | −538 | −614 | −605 | 2.10×10¹⁶ |
| 900 | 10¹⁹ | −0.321 | −511 | −510 | −435 | −510 | −501 | 6.99×10¹⁶ |
| 900 | 3×10¹⁹ | −0.235 | −416 | −415 | −340 | −415 | −406 | 2.09×10¹⁷ |
| 900 | 10²⁰ | −0.137 | −312 | −311 | −235 | −311 | −301 | 6.92×10¹⁷ |
| 900 | 3×10²⁰ | −0.039 | −217 | −216 | −139 | −216 | −203 | 2.03×10¹⁸ |
| 900 | 10²¹ | +0.103 | −112 | −127 | −46 | −117 | −92 | 6.04×10¹⁸ |

With four different tenths of the k-points left out of the fit, the mean S at 300 K and 10¹⁹ electrons per cm³ is −438.9, −439.5, −436.8 and −439.8.

### Limits

The error bar on a Seebeck coefficient from the bands alone is its largest change when a tenth of the k-points is left out of the fit. That covers the sampling alone, and not the functional or the model. Two of the holes' bands meet within 0.1 eV of the edge. The series rounds such a crossing, which can move the mass by more than its error bar. Spin–orbit coupling is left out of S1, though heavy elements make up much of a band edge in the run that relaxed the cell, so that side's mass is uncertain. No power factor is given for holes. The holes' conductivity mass is over 3 electron masses, so they would go only about an atomic spacing between collisions, and band transport doesn't describe them. No power factor is given for electrons. The electrons' conductivity mass is over 3 electron masses, so they would go only about an atomic spacing between collisions, and band transport doesn't describe them. The holes are so heavy that they may hop, and the Seebeck coefficient of a band then doesn't apply. The electrons are so heavy that they may hop, and the Seebeck coefficient of a band then doesn't apply. The bands are taken as rigid, and as they are at 0 K. Whether the crystal can be doped so far, or survives these temperatures, isn't decided here.
